# Simulated properties of LiLaYGe3Se9Cl, polymorph S14

The nominal charges in LiLaYGe3Se9Cl are Li +1, La +3, Y +3, Ge +4, Se -2 and Cl -1. A structure search gave the polymorphs and their orderings their names. “The learned potential” is the interatomic potential of that search. Our DFT code, like VASP, is a plane-wave DFT code. These logs supplement a report on the compound, whose other calculations supply the inputs that aren't derived here.

S14, an ordered state, as relaxed in r²SCAN+rVV10 with no U, in fractional coordinates:
P1; a 12.131, b 12.141, c 15.373, α 89.9, β 89.3, γ 61.6
Li 0.992 0.809 0.684
Li 0.863 0.182 0.661
Li 0.736 0.598 0.573
Li 0.924 0.972 0.528
La 0.636 0.679 0.334
La 0.338 0.332 0.573
La 0.194 0.023 0.585
La 0.647 0.670 0.814
Y 0.306 0.351 0.320
Y 0.639 0.680 0.073
Y 0.310 0.348 0.829
Y 0.304 0.352 0.074
Ge 0.465 0.996 0.447
Ge 0.486 0.990 0.696
Ge 0.000 0.524 0.449
Ge 0.006 0.514 0.702
Ge 0.520 0.474 0.197
Ge 0.533 0.461 0.445
Ge 0.478 0.993 0.947
Ge 0.472 0.995 0.196
Ge 0.998 0.520 0.950
Ge 0.994 0.523 0.199
Ge 0.534 0.459 0.699
Ge 0.523 0.473 0.950
Se 0.026 0.382 0.827
Se 0.582 0.023 0.565
Se 0.402 0.602 0.073
Se 0.407 0.597 0.325
Se 0.616 0.965 0.821
Se 0.025 0.385 0.576
Se 0.289 0.172 0.706
Se 0.270 0.179 0.444
Se 0.414 0.836 0.455
Se 0.281 0.180 0.199
Se 0.734 0.437 0.695
Se 0.725 0.453 0.448
Se 0.529 0.271 0.716
Se 0.531 0.271 0.429
Se 0.181 0.545 0.447
Se 0.172 0.551 0.199
Se 0.830 0.706 0.694
Se 0.819 0.711 0.455
Se 0.023 0.387 0.324
Se 0.611 0.967 0.072
Se 0.404 0.563 0.574
Se 0.415 0.598 0.821
Se 0.438 0.823 0.196
Se 0.027 0.384 0.075
Se 0.603 0.969 0.324
Se 0.286 0.177 0.951
Se 0.444 0.821 0.948
Se 0.442 0.825 0.685
Se 0.712 0.472 0.195
Se 0.716 0.467 0.952
Se 0.508 0.288 0.194
Se 0.510 0.288 0.952
Se 0.174 0.550 0.950
Se 0.182 0.545 0.704
Se 0.809 0.710 0.196
Se 0.812 0.708 0.950
Cl 0.827 0.008 0.662
Cl 0.127 0.831 0.573
Cl 0.960 0.141 0.507
Cl 0.053 0.089 0.733
Li has 3 or 4 Se/Cl at 2.29–2.94 Å; La has 7 to 9 Se/Cl at 2.70–3.54 Å; Y has 7 or 8 Se at 2.87–3.42 Å; Ge has 4 Se at 2.28–2.51 Å.
By those neighbours, the Li polyhedra share corners and edges with one another and form chains; the La polyhedra share corners and edges with one another and form isolated groups; the Y polyhedra share faces with one another and form isolated groups; the Ge polyhedra share corners with one another and form chains. All the bonds between cations and anions together form a three-dimensional network.

A calculation below may use another cell or other axes, or relax the structure again.

## Charges and bonding of LiLaYGe3Se9Cl in polymorph S14

It is one ordered structure, in space group P1.

Bader's analysis divides space at the surfaces across which the electron density has no gradient, so that each nucleus has a basin. The basins were found in the density of all electrons, rebuilt from the projector-augmented waves, with the weights of Yu and Trinkle in critic2. The smooth valence density was then added up in them, since a grid can't resolve the cusps at the nuclei.

The cell has 64 atoms, and these vectors in Å, which fix the axes x, y and z and all fractional coordinates: a₁ = (12.1312, 0.0187, 0.0041); a₂ = (5.7504, 10.6934, 0.0038); a₃ = (0.1714, -0.0620, 15.3719). The density is that of r²SCAN+rVV10 in VASP at 600 eV, on a 2×2×1 mesh of k-points, and is tabulated on a grid of 216×216×270 points.

```
       N       E                     dE             d eps       ncg     rms          rms(c)
DAV:   1    -0.976927301640E+03   -0.97693E+03   -0.16170E+01  4096   0.196E+01    0.519E+00
DAV:   2    -0.976619759993E+03    0.30754E+00   -0.23456E+00  4888   0.961E+00    0.431E+00
DAV:   3    -0.976568412529E+03    0.51347E-01   -0.48823E-01  4856   0.320E+00    0.361E+00
DAV:   4    -0.976550600360E+03    0.17812E-01   -0.15065E-01  5040   0.174E+00    0.138E+00
DAV:   5    -0.976547277454E+03    0.33229E-02   -0.98063E-02  4936   0.127E+00    0.628E-01
DAV:   6    -0.976549387140E+03   -0.21097E-02   -0.23512E-02  4992   0.830E-01    0.648E-01
DAV:   7    -0.976550410387E+03   -0.10232E-02   -0.39713E-03  5040   0.286E-01    0.281E-01
DAV:   8    -0.976551134096E+03   -0.72371E-03   -0.10660E-03  4896   0.147E-01    0.140E-01
DAV:   9    -0.976552025681E+03   -0.89159E-03   -0.66131E-04  4480   0.967E-02    0.373E-02
DAV:  10    -0.976552358868E+03   -0.33319E-03   -0.16571E-04  3072   0.588E-02    0.502E-02
DAV:  11    -0.976552621239E+03   -0.26237E-03   -0.63253E-05  2448   0.513E-02    0.180E-02
DAV:  12    -0.976553440709E+03   -0.81947E-03   -0.56269E-04  2984   0.535E-02    0.271E-02
DAV:  13    -0.976553440415E+03    0.29383E-06   -0.42317E-05  2288   0.577E-02
   1 F= -.97655344E+03 E0= -.97655344E+03  d E =-.844974E-17
```

This is critic2's table, with the atoms in order of atomic number. Volumes are in bohr³, each of 0.14818 Å³. The last column has the valence electrons in each basin, and the columns cp, ncp and mult, which label the sites, aren't used. Nor are Pop and Lap, the sums of the whole density and its Laplacian, which the cusps spoil.

```
* Integrated atomic properties
# Integrable properties 1 to 4
# Id   cp   ncp   Name  Z   mult     Volume            Pop             Lap          electrons
  1    1    1      Li   3   --   3.50068204E+01  2.08533024E+00 -5.01170291E-01  2.08521879E+00
  2    2    2      Li   3   --   2.87074781E+01  2.09388860E+00 -3.84174367E-01  2.09424423E+00
  3    3    3      Li   3   --   2.97655048E+01  2.09810933E+00  1.67403766E-01  2.09773764E+00
  4    4    4      Li   3   --   3.67249148E+01  2.09060523E+00 -9.69643784E-01  2.09082496E+00
  5    5    5      Cl   17  --   2.82356892E+02  1.76559430E+01  3.78836789E+00  7.88414071E+00
  6    6    6      Cl   17  --   2.71322044E+02  1.76607453E+01  8.89706729E+00  7.81120318E+00
  7    7    7      Cl   17  --   3.51362134E+02  1.77062239E+01 -9.24571253E+00  7.79815440E+00
  8    8    8      Cl   17  --   3.66591594E+02  1.76152374E+01 -7.67423731E-01  7.74688108E+00
  9    9    9      Ge   32  --   1.05168524E+02  2.98139227E+01 -8.35934935E-01  1.30632166E+01
  10   10   10     Ge   32  --   1.05307531E+02  3.38960865E+01  3.50043646E-01  1.30420492E+01
  11   11   11     Ge   32  --   1.07884626E+02  3.47334843E+01 -1.07950642E+00  1.30251374E+01
  12   12   12     Ge   32  --   1.04268590E+02  2.99157075E+01 -4.25257884E+00  1.30262690E+01
  13   13   13     Ge   32  --   1.08766939E+02  3.02072402E+01  2.86777291E-01  1.30162794E+01
  14   14   14     Ge   32  --   1.07967135E+02  3.08286573E+01  3.70476248E+00  1.30200467E+01
  15   15   15     Ge   32  --   1.07727097E+02  3.01179926E+01 -1.90049527E+00  1.30253803E+01
  16   16   16     Ge   32  --   1.07248613E+02  4.39284639E+01 -1.03150725E+01  1.30222326E+01
  17   17   17     Ge   32  --   1.06770660E+02  2.98040471E+01  2.87487906E+00  1.30209055E+01
  18   18   18     Ge   32  --   1.07439015E+02  3.20045102E+01  3.01048638E+00  1.30172862E+01
  19   19   19     Ge   32  --   1.07119368E+02  3.03117993E+01  6.26893974E+00  1.30229106E+01
  20   20   20     Ge   32  --   1.08585696E+02  3.06337113E+01  1.24427156E+01  1.30174091E+01
  21   21   21     Se   34  --   2.29706034E+02  3.35232149E+01  7.88361099E+00  6.57891649E+00
  22   22   22     Se   34  --   2.18398561E+02  3.32298032E+01 -6.74048479E-02  6.52573790E+00
  23   23   23     Se   34  --   2.63920624E+02  3.71950636E+01 -4.73940714E+00  6.60219859E+00
  24   24   24     Se   34  --   2.48168505E+02  3.78310986E+01  1.36336732E+00  6.62070488E+00
  25   25   25     Se   34  --   2.48843625E+02  3.32610246E+01 -3.52157260E+00  6.53816522E+00
  26   26   26     Se   34  --   2.09395699E+02  3.34522404E+01  4.91950779E+00  6.65993956E+00
  27   27   27     Se   34  --   2.04042757E+02  3.39347014E+01  7.84060794E+00  6.90537952E+00
  28   28   28     Se   34  --   2.26832720E+02  3.53725672E+01  2.82786492E-01  6.91333586E+00
  29   29   29     Se   34  --   2.70968990E+02  3.50417295E+01  9.40647542E-01  6.80782841E+00
  30   30   30     Se   34  --   3.00007662E+02  3.41972250E+01 -6.27961778E+00  6.83404310E+00
  31   31   31     Se   34  --   2.66485288E+02  3.38271149E+01 -1.36183712E+00  6.91127529E+00
  32   32   32     Se   34  --   2.58422271E+02  3.41880934E+01 -4.86786385E+00  6.80969554E+00
  33   33   33     Se   34  --   2.32141869E+02  3.44672930E+01 -1.85410750E+01  6.83627042E+00
  34   34   34     Se   34  --   2.70530441E+02  3.38897707E+01  2.99247029E+00  6.84250182E+00
  35   35   35     Se   34  --   2.49314041E+02  3.46390331E+01  1.52338781E+00  6.82549319E+00
  36   36   36     Se   34  --   3.29944764E+02  3.66650741E+01 -1.99323697E+00  6.85597510E+00
  37   37   37     Se   34  --   2.53385377E+02  3.35396452E+01  2.25352223E+00  6.88498950E+00
  38   38   38     Se   34  --   3.00700214E+02  3.44052669E+01  2.91715409E+00  6.82805884E+00
  39   39   39     Se   34  --   2.59795311E+02  3.32964630E+01  1.86602477E+00  6.59185933E+00
  40   40   40     Se   34  --   3.18895302E+02  3.36609788E+01  4.87806814E+00  6.57137027E+00
  41   41   41     Se   34  --   2.03023163E+02  3.42887156E+01 -1.37066919E+00  6.57660682E+00
  42   42   42     Se   34  --   2.44298447E+02  3.36750647E+01  5.13369907E+00  6.62354033E+00
  43   43   43     Se   34  --   3.25992810E+02  3.39136251E+01  1.03017169E+01  6.81593627E+00
  44   44   44     Se   34  --   3.01182835E+02  3.54787791E+01  1.17431438E+01  6.59210112E+00
  45   45   45     Se   34  --   2.84814021E+02  3.32191262E+01 -8.45358460E-01  6.58018910E+00
  46   46   46     Se   34  --   2.82700946E+02  3.40459439E+01 -3.71906794E+00  6.83215369E+00
  47   47   47     Se   34  --   3.06625920E+02  3.78807504E+01  4.65527062E+00  6.81708871E+00
  48   48   48     Se   34  --   2.51329972E+02  3.44019623E+01  4.97786892E+00  6.82455203E+00
  49   49   49     Se   34  --   3.20418854E+02  3.39429305E+01 -3.80965739E+00  6.80606136E+00
  50   50   50     Se   34  --   3.09579347E+02  3.56839051E+01 -6.01786747E+00  6.80875336E+00
  51   51   51     Se   34  --   3.02216429E+02  3.41360705E+01  7.96091831E+00  6.83930193E+00
  52   52   52     Se   34  --   2.94394443E+02  3.60032115E+01 -4.93259462E+00  6.83516942E+00
  53   53   53     Se   34  --   3.21696714E+02  3.35334927E+01  2.09625510E+00  6.86296919E+00
  54   54   54     Se   34  --   2.44512561E+02  3.72634093E+01  6.37483352E+00  6.90819678E+00
  55   55   55     Se   34  --   3.07774467E+02  3.49780134E+01 -1.31666220E-01  6.80110075E+00
  56   56   56     Se   34  --   2.96879518E+02  3.35913304E+01 -4.38533769E+00  6.80468969E+00
  57   57   57     Y    39  --   1.04586108E+02  3.58536798E+01 -2.74619410E+00  9.06950142E+00
  58   58   58     Y    39  --   1.04273635E+02  4.02363962E+01 -1.46496134E+01  9.06861362E+00
  59   59   59     Y    39  --   1.04064089E+02  4.14791359E+01 -1.67520390E+01  9.07051439E+00
  60   60   60     Y    39  --   1.03482172E+02  4.08168270E+01  4.25402652E+00  9.07557906E+00
  61   61   61     La   57  --   1.45788698E+02  5.39808553E+01 -1.69469627E+00  9.17070867E+00
  62   62   62     La   57  --   1.41755345E+02  5.36809568E+01 -2.66250211E+00  9.19573397E+00
  63   63   63     La   57  --   1.48916508E+02  6.17524607E+01 -9.07501991E+00  8.98204456E+00
  64   64   64     La   57  --   1.45622185E+02  5.38425182E+01  4.59463327E+00  9.16763503E+00
  65    --   --    ??   --  --   1.97032620E+00  2.64291079E-06  7.73210744E-01 -4.07163238E-06
  66    --   --    ??   --  --   1.15939215E+00  1.51896441E-06  1.31687294E-01 -2.42655359E-06
  67    --   --    ??   --  --   5.62098278E-01  6.21483608E-07 -3.38509390E-02 -1.30896867E-06
------------------------------------------------------------------------------------------------
  Sum                            1.34456122E+04  2.09249827E+03 -4.89586149E-11  5.12000000E+02
```

critic2 took 55.0 s, reading the grids included, with 16 threads (AMD EPYC).

The basins hold 512.000 of the cell's 512 valence electrons, and fill 1992.43 of its 1992.43 Å³. An atom's charge is the valence count that the calculation gives it, less the electrons N in its basin. Its radius is that of a sphere of the basin's volume.

| Site | Atoms | Fractional position | Valence | N | Charge (e) | Volume (Å³) | Radius (Å) |
| --- | --- | --- | --- | --- | --- | --- | --- |
| Li1 | 1 | 0.992 0.809 0.684 | 3 | 2.085 | +0.915 | 5.19 | 1.07 |
| Li2 | 1 | 0.863 0.182 0.661 | 3 | 2.094 | +0.906 | 4.25 | 1.01 |
| Li3 | 1 | 0.736 0.598 0.573 | 3 | 2.098 | +0.902 | 4.41 | 1.02 |
| Li4 | 1 | 0.924 0.972 0.528 | 3 | 2.091 | +0.909 | 5.44 | 1.09 |
| La1 | 1 | 0.636 0.679 0.334 | 11 | 9.171 | +1.829 | 21.60 | 1.73 |
| La2 | 1 | 0.338 0.332 0.573 | 11 | 9.196 | +1.804 | 21.01 | 1.71 |
| La3 | 1 | 0.194 0.023 0.585 | 11 | 8.982 | +2.018 | 22.07 | 1.74 |
| La4 | 1 | 0.647 0.670 0.814 | 11 | 9.168 | +1.832 | 21.58 | 1.73 |
| Y1 | 1 | 0.306 0.351 0.320 | 11 | 9.069 | +1.931 | 15.50 | 1.55 |
| Y2 | 1 | 0.639 0.680 0.073 | 11 | 9.069 | +1.931 | 15.45 | 1.55 |
| Y3 | 1 | 0.310 0.348 0.829 | 11 | 9.070 | +1.930 | 15.42 | 1.54 |
| Y4 | 1 | 0.304 0.352 0.074 | 11 | 9.076 | +1.924 | 15.33 | 1.54 |
| Ge1 | 1 | 0.465 0.996 0.447 | 14 | 13.063 | +0.937 | 15.58 | 1.55 |
| Ge2 | 1 | 0.486 0.990 0.696 | 14 | 13.042 | +0.958 | 15.61 | 1.55 |
| Ge3 | 1 | 0.000 0.524 0.449 | 14 | 13.025 | +0.975 | 15.99 | 1.56 |
| Ge4 | 1 | 0.006 0.514 0.702 | 14 | 13.026 | +0.974 | 15.45 | 1.55 |
| Ge5 | 1 | 0.520 0.474 0.197 | 14 | 13.016 | +0.984 | 16.12 | 1.57 |
| Ge6 | 1 | 0.533 0.461 0.445 | 14 | 13.020 | +0.980 | 16.00 | 1.56 |
| Ge7 | 1 | 0.478 0.993 0.947 | 14 | 13.025 | +0.975 | 15.96 | 1.56 |
| Ge8 | 1 | 0.472 0.995 0.196 | 14 | 13.022 | +0.978 | 15.89 | 1.56 |
| Ge9 | 1 | 0.998 0.520 0.950 | 14 | 13.021 | +0.979 | 15.82 | 1.56 |
| Ge10 | 1 | 0.994 0.523 0.199 | 14 | 13.017 | +0.983 | 15.92 | 1.56 |
| Ge11 | 1 | 0.534 0.459 0.699 | 14 | 13.023 | +0.977 | 15.87 | 1.56 |
| Ge12 | 1 | 0.523 0.473 0.950 | 14 | 13.017 | +0.983 | 16.09 | 1.57 |
| Se1 | 1 | 0.026 0.382 0.827 | 6 | 6.579 | -0.579 | 34.04 | 2.01 |
| Se2 | 1 | 0.582 0.023 0.565 | 6 | 6.526 | -0.526 | 32.36 | 1.98 |
| Se3 | 1 | 0.402 0.602 0.073 | 6 | 6.602 | -0.602 | 39.11 | 2.11 |
| Se4 | 1 | 0.407 0.597 0.325 | 6 | 6.621 | -0.621 | 36.77 | 2.06 |
| Se5 | 1 | 0.616 0.965 0.821 | 6 | 6.538 | -0.538 | 36.87 | 2.06 |
| Se6 | 1 | 0.025 0.385 0.576 | 6 | 6.660 | -0.660 | 31.03 | 1.95 |
| Se7 | 1 | 0.289 0.172 0.706 | 6 | 6.905 | -0.905 | 30.24 | 1.93 |
| Se8 | 1 | 0.270 0.179 0.444 | 6 | 6.913 | -0.913 | 33.61 | 2.00 |
| Se9 | 1 | 0.414 0.836 0.455 | 6 | 6.808 | -0.808 | 40.15 | 2.12 |
| Se10 | 1 | 0.281 0.180 0.199 | 6 | 6.834 | -0.834 | 44.46 | 2.20 |
| Se11 | 1 | 0.734 0.437 0.695 | 6 | 6.911 | -0.911 | 39.49 | 2.11 |
| Se12 | 1 | 0.725 0.453 0.448 | 6 | 6.810 | -0.810 | 38.29 | 2.09 |
| Se13 | 1 | 0.529 0.271 0.716 | 6 | 6.836 | -0.836 | 34.40 | 2.02 |
| Se14 | 1 | 0.531 0.271 0.429 | 6 | 6.843 | -0.843 | 40.09 | 2.12 |
| Se15 | 1 | 0.181 0.545 0.447 | 6 | 6.825 | -0.825 | 36.94 | 2.07 |
| Se16 | 1 | 0.172 0.551 0.199 | 6 | 6.856 | -0.856 | 48.89 | 2.27 |
| Se17 | 1 | 0.830 0.706 0.694 | 6 | 6.885 | -0.885 | 37.55 | 2.08 |
| Se18 | 1 | 0.819 0.711 0.455 | 6 | 6.828 | -0.828 | 44.56 | 2.20 |
| Se19 | 1 | 0.023 0.387 0.324 | 6 | 6.592 | -0.592 | 38.50 | 2.09 |
| Se20 | 1 | 0.611 0.967 0.072 | 6 | 6.571 | -0.571 | 47.26 | 2.24 |
| Se21 | 1 | 0.404 0.563 0.574 | 6 | 6.577 | -0.577 | 30.08 | 1.93 |
| Se22 | 1 | 0.415 0.598 0.821 | 6 | 6.623 | -0.623 | 36.20 | 2.05 |
| Se23 | 1 | 0.438 0.823 0.196 | 6 | 6.816 | -0.816 | 48.31 | 2.26 |
| Se24 | 1 | 0.027 0.384 0.075 | 6 | 6.592 | -0.592 | 44.63 | 2.20 |
| Se25 | 1 | 0.603 0.969 0.324 | 6 | 6.580 | -0.580 | 42.21 | 2.16 |
| Se26 | 1 | 0.286 0.177 0.951 | 6 | 6.832 | -0.832 | 41.89 | 2.15 |
| Se27 | 1 | 0.444 0.821 0.948 | 6 | 6.817 | -0.817 | 45.44 | 2.21 |
| Se28 | 1 | 0.442 0.825 0.685 | 6 | 6.825 | -0.825 | 37.24 | 2.07 |
| Se29 | 1 | 0.712 0.472 0.195 | 6 | 6.806 | -0.806 | 47.48 | 2.25 |
| Se30 | 1 | 0.716 0.467 0.952 | 6 | 6.809 | -0.809 | 45.87 | 2.22 |
| Se31 | 1 | 0.508 0.288 0.194 | 6 | 6.839 | -0.839 | 44.78 | 2.20 |
| Se32 | 1 | 0.510 0.287 0.952 | 6 | 6.835 | -0.835 | 43.62 | 2.18 |
| Se33 | 1 | 0.174 0.550 0.950 | 6 | 6.863 | -0.863 | 47.67 | 2.25 |
| Se34 | 1 | 0.182 0.545 0.704 | 6 | 6.908 | -0.908 | 36.23 | 2.05 |
| Se35 | 1 | 0.809 0.710 0.196 | 6 | 6.801 | -0.801 | 45.61 | 2.22 |
| Se36 | 1 | 0.812 0.708 0.950 | 6 | 6.805 | -0.805 | 43.99 | 2.19 |
| Cl1 | 1 | 0.827 0.008 0.662 | 7 | 7.884 | -0.884 | 41.84 | 2.15 |
| Cl2 | 1 | 0.127 0.831 0.573 | 7 | 7.811 | -0.811 | 40.21 | 2.13 |
| Cl3 | 1 | 0.960 0.141 0.507 | 7 | 7.798 | -0.798 | 52.07 | 2.32 |
| Cl4 | 1 | 0.053 0.089 0.733 | 7 | 7.747 | -0.747 | 54.32 | 2.35 |

For an error bar the charges were found again in r²SCAN with lighter settings: 500 eV, a 1×1×1 mesh, a grid of 180×180×216 points and no rVV10.

```
* Integrated atomic properties
# Integrable properties 1 to 4
# Id   cp   ncp   Name  Z   mult     Volume            Pop             Lap          electrons
  1    1    1      Li   3   --   3.50737654E+01  2.08553172E+00 -8.87972738E-01  2.08570398E+00
  2    2    2      Li   3   --   2.89829308E+01  2.09375824E+00  1.99611549E+00  2.09417484E+00
  3    3    3      Li   3   --   2.99781524E+01  2.09835340E+00 -1.43320971E-01  2.09840309E+00
  4    4    4      Li   3   --   3.62494907E+01  2.09039223E+00  7.46051541E-01  2.09008329E+00
  5    5    5      Cl   17  --   2.81730323E+02  1.83065194E+01 -5.55193939E-01  7.88374902E+00
  6    6    6      Cl   17  --   2.71366712E+02  1.76476346E+01  2.94176771E+00  7.81149144E+00
  7    7    7      Cl   17  --   3.47638087E+02  1.73139646E+01 -8.35116957E-01  7.79785359E+00
  8    8    8      Cl   17  --   3.69358123E+02  1.76716060E+01 -1.43797910E+00  7.74606348E+00
  9    9    9      Ge   32  --   1.05262016E+02  2.97312011E+01 -1.89077084E+00  1.30662874E+01
  10   10   10     Ge   32  --   1.05309536E+02  2.96627960E+01 -4.21477961E-01  1.30445640E+01
  11   11   11     Ge   32  --   1.07943901E+02  3.22582524E+01 -5.79489516E+00  1.30283043E+01
  12   12   12     Ge   32  --   1.04339293E+02  2.97032188E+01 -1.15187947E+01  1.30295882E+01
  13   13   13     Ge   32  --   1.08774995E+02  2.96488638E+01  9.19470199E+00  1.30179633E+01
  14   14   14     Ge   32  --   1.08005185E+02  3.61189649E+01 -3.45049949E+01  1.30214223E+01
  15   15   15     Ge   32  --   1.07856952E+02  2.99284839E+01 -2.64640006E+00  1.30305735E+01
  16   16   16     Ge   32  --   1.07370963E+02  3.03806382E+01 -6.23099880E+00  1.30274015E+01
  17   17   17     Ge   32  --   1.06886840E+02  2.96834385E+01 -3.92206908E+00  1.30251232E+01
  18   18   18     Ge   32  --   1.07566618E+02  4.14361468E+01 -3.31674676E+01  1.30217024E+01
  19   19   19     Ge   32  --   1.07218682E+02  3.14584617E+01 -7.76318990E+00  1.30254819E+01
  20   20   20     Ge   32  --   1.08592228E+02  3.34989925E+01 -1.81010803E+01  1.30189319E+01
  21   21   21     Se   34  --   2.29248982E+02  3.30494919E+01  2.40803191E+00  6.57746051E+00
  22   22   22     Se   34  --   2.18035689E+02  3.68116321E+01  2.46359101E-01  6.52442388E+00
  23   23   23     Se   34  --   2.63940728E+02  3.33829932E+01 -1.26996271E+00  6.60126005E+00
  24   24   24     Se   34  --   2.48560845E+02  3.32362672E+01  6.23808667E+00  6.62063987E+00
  25   25   25     Se   34  --   2.47326339E+02  3.35427682E+01  2.68612667E+00  6.53538453E+00
  26   26   26     Se   34  --   2.09347227E+02  3.30824454E+01 -3.25608416E+00  6.65702213E+00
  27   27   27     Se   34  --   2.04101974E+02  3.41613039E+01  3.32541010E+00  6.90810621E+00
  28   28   28     Se   34  --   2.26696523E+02  3.45092345E+01  8.52779547E-02  6.91662613E+00
  29   29   29     Se   34  --   2.70266891E+02  3.33821781E+01  5.85224237E-01  6.80628709E+00
  30   30   30     Se   34  --   2.98395861E+02  3.40827023E+01  1.51671867E-01  6.83398850E+00
  31   31   31     Se   34  --   2.66083400E+02  3.53615823E+01  2.65611239E+00  6.90956994E+00
  32   32   32     Se   34  --   2.58380688E+02  3.37618399E+01  1.75523465E+01  6.80997366E+00
  33   33   33     Se   34  --   2.32072444E+02  3.37481670E+01  1.23931813E+00  6.83643530E+00
  34   34   34     Se   34  --   2.70317672E+02  3.34099562E+01  2.20360184E+01  6.84310379E+00
  35   35   35     Se   34  --   2.48567782E+02  3.33037731E+01  7.29022623E+00  6.82610609E+00
  36   36   36     Se   34  --   3.29314841E+02  4.08747754E+01  3.13862535E+01  6.85608314E+00
  37   37   37     Se   34  --   2.53409663E+02  3.42671011E+01  2.30195150E+00  6.88480240E+00
  38   38   38     Se   34  --   2.99562398E+02  3.35466953E+01 -7.80584544E-01  6.82855827E+00
  39   39   39     Se   34  --   2.59100084E+02  3.62723460E+01  2.73363612E+00  6.59056392E+00
  40   40   40     Se   34  --   3.04051815E+02  3.38548081E+01  1.99882006E+00  6.57104148E+00
  41   41   41     Se   34  --   2.02869929E+02  3.66925192E+01 -6.32728065E+00  6.57437234E+00
  42   42   42     Se   34  --   2.44156151E+02  3.31503333E+01  1.17789565E+00  6.62305627E+00
  43   43   43     Se   34  --   3.24139558E+02  3.56390687E+01  5.59076429E+00  6.81663830E+00
  44   44   44     Se   34  --   3.01439011E+02  3.94245689E+01 -7.20028521E+00  6.58994639E+00
  45   45   45     Se   34  --   2.78607481E+02  3.39248619E+01  3.89690446E+00  6.57764538E+00
  46   46   46     Se   34  --   2.82208322E+02  3.34459472E+01  3.91061592E-01  6.83261799E+00
  47   47   47     Se   34  --   3.05774845E+02  3.42052620E+01  6.66923455E-01  6.81814726E+00
  48   48   48     Se   34  --   2.51122305E+02  3.41734963E+01  4.31978297E+00  6.82366250E+00
  49   49   49     Se   34  --   3.19661817E+02  4.14467976E+01 -1.56714084E+01  6.80553576E+00
  50   50   50     Se   34  --   3.09310665E+02  3.49253485E+01  6.85532161E+00  6.80840596E+00
  51   51   51     Se   34  --   3.00993330E+02  3.39478113E+01  2.79421652E+00  6.83796539E+00
  52   52   52     Se   34  --   2.93655779E+02  3.33867527E+01  1.41184174E+01  6.83333952E+00
  53   53   53     Se   34  --   3.20568755E+02  3.42144769E+01  1.59157338E+00  6.86280992E+00
  54   54   54     Se   34  --   2.43898506E+02  3.77995130E+01  1.19754281E+01  6.90753223E+00
  55   55   55     Se   34  --   2.96095414E+02  3.33264835E+01  8.30330322E+00  6.80184975E+00
  56   56   56     Se   34  --   2.89102848E+02  3.33607269E+01  3.22141168E+00  6.80508320E+00
  57   57   57     Y    39  --   1.04517581E+02  4.27642562E+01 -1.43265210E+01  9.06782854E+00
  58   58   58     Y    39  --   1.04183438E+02  3.62366553E+01  1.88428512E-01  9.06593786E+00
  59   59   59     Y    39  --   1.04000881E+02  3.57720541E+01 -1.97442820E+00  9.06881544E+00
  60   60   60     Y    39  --   1.03374626E+02  3.75341918E+01  3.40801458E+00  9.07342211E+00
  61   61   61     La   57  --   1.45712223E+02  5.38971070E+01 -2.26402496E+00  9.16681293E+00
  62   62   62     La   57  --   1.41566842E+02  5.35729309E+01  2.01373152E+00  9.19143924E+00
  63   63   63     La   57  --   1.49162896E+02  5.32370457E+01 -2.94952111E+00  8.98080389E+00
  64   64   64     La   57  --   1.45529580E+02  5.33478029E+01 -4.61530076E+00  9.16373486E+00
  65    --   --    ??   --  --   3.24315920E+00  1.17978098E-04  3.23496244E-03  1.15470394E-04
  66    --   --    ??   --  --   4.72809315E+00  4.71681830E-05 -6.11065519E-01  4.25650025E-05
  67    --   --    ??   --  --   5.54449645E+00  2.57156386E-05 -7.83957043E-04  1.93567966E-05
  68    --   --    ??   --  --   5.12804317E+00  2.16232812E-05  4.92095891E-02  1.52681363E-05
  69    --   --    ??   --  --   3.15768943E+00  3.40144912E-05 -4.78687818E-04  3.15042993E-05
  70    --   --    ??   --  --   5.09254425E+00  2.07047507E-05  8.40046364E-02  1.41134982E-05
  71    --   --    ??   --  --   5.69350269E+00  1.89272796E-05 -1.05876689E-03  1.13884486E-05
  72    --   --    ??   --  --   8.29834821E+00  2.70849033E-05  8.41275939E-02  1.68722704E-05
  73    --   --    ??   --  --   4.24777470E+00  2.11042057E-05 -9.46676174E-02  1.68942006E-05
  74    --   --    ??   --  --   2.27344018E+00  9.01188761E-06  7.73475352E-05  6.49347271E-06
  75    --   --    ??   --  --   2.86048822E+00  8.70832144E-06  1.82559570E-01  4.98012966E-06
  76    --   --    ??   --  --   2.60329642E+00  4.18880439E-06  9.35060512E-01  6.59646155E-07
  77    --   --    ??   --  --   1.05115453E+00  1.62972356E-06 -5.76384554E-01  2.24530795E-07
  78    --   --    ??   --  --   3.34465928E+00  4.01481069E-06  1.28810120E+00 -6.10154418E-07
  79    --   --    ??   --  --   2.23583887E+00  1.76260849E-06 -5.12188472E-01 -1.38255323E-06
  80    --   --    ??   --  --   2.01085669E+00  1.54454868E-06 -3.72788875E-01 -1.26521519E-06
  81    --   --    ??   --  --   5.22397395E-02  4.90611294E-08  2.72329489E-05 -2.54797680E-08
  82    --   --    ??   --  --   1.07191212E-01  6.78055695E-08 -3.12548649E-01 -8.18709800E-08
------------------------------------------------------------------------------------------------
  Sum                            1.34456122E+04  2.07988566E+03 -2.76079160E-11  5.11999999E+02
```

critic2 took 39.2 s, reading the grids included, with 16 threads (AMD EPYC).

Then they were found with those settings in the hybrid HSE06.

```
       N       E                     dE             d eps       ncg     rms          rms(c)
DAV:   1    -0.367498268711E+03   -0.36750E+03   -0.11675E+01   976   0.209E+01    0.380E+00
DAV:   2    -0.367688657255E+03   -0.19039E+00   -0.15399E+00  1152   0.773E+00    0.294E+00
DAV:   3    -0.367679862661E+03    0.87946E-02   -0.10083E-01   896   0.105E+00    0.235E+00
DAV:   4    -0.367671379975E+03    0.84827E-02   -0.32725E-02   912   0.976E-01    0.187E+00
DAV:   5    -0.367666846164E+03    0.45338E-02   -0.60028E-03   576   0.593E-01    0.140E+00
DAV:   6    -0.367665227642E+03    0.16185E-02   -0.11812E-02   608   0.742E-01    0.114E+00
DAV:   7    -0.367664275111E+03    0.95253E-03   -0.16916E-03   384   0.559E-01    0.862E-01
DAV:   8    -0.367663804403E+03    0.47071E-03   -0.22018E-03   416   0.677E-01    0.666E-01
DAV:   9    -0.367663604641E+03    0.19976E-03   -0.15907E-03   384   0.642E-01    0.504E-01
DAV:  10    -0.367663571133E+03    0.33508E-04   -0.16516E-03   384   0.687E-01    0.381E-01
DAV:  11    -0.367663634338E+03   -0.63204E-04   -0.16675E-03   384   0.668E-01    0.292E-01
DAV:  12    -0.367663746145E+03   -0.11181E-03   -0.16055E-03   384   0.692E-01    0.224E-01
DAV:  13    -0.367663880427E+03   -0.13428E-03   -0.15428E-03   384   0.653E-01    0.176E-01
DAV:  14    -0.367664019299E+03   -0.13887E-03   -0.14343E-03   384   0.667E-01
   1 F= -.36766402E+03 E0= -.36766402E+03  d E =-.400987E-33
```

```
* Integrated atomic properties
# Integrable properties 1 to 4
# Id   cp   ncp   Name  Z   mult     Volume            Pop             Lap          electrons
  1    1    1      Li   3   --   3.58295929E+01  2.09202993E+00 -7.46208920E-01  2.09191881E+00
  2    2    2      Li   3   --   2.94251958E+01  2.09967716E+00  2.10553552E+00  2.09985496E+00
  3    3    3      Li   3   --   3.04294435E+01  2.10682449E+00 -1.42011212E-01  2.10652824E+00
  4    4    4      Li   3   --   3.72357928E+01  2.09665595E+00  5.67977189E-01  2.09603746E+00
  5    5    5      Cl   17  --   2.80426657E+02  1.83064419E+01 -6.42866030E-01  7.88270569E+00
  6    6    6      Cl   17  --   2.70405375E+02  1.76523482E+01  2.50983265E+00  7.81551040E+00
  7    7    7      Cl   17  --   3.47959001E+02  1.73198110E+01 -4.99063778E-01  7.80316678E+00
  8    8    8      Cl   17  --   3.68865561E+02  1.76834024E+01 -1.20644653E+00  7.75714469E+00
  9    9    9      Ge   32  --   1.03804344E+02  2.96848961E+01 -1.67791483E+00  1.30203447E+01
  10   10   10     Ge   32  --   1.03892710E+02  2.96167228E+01  1.26896416E-01  1.29988514E+01
  11   11   11     Ge   32  --   1.06479448E+02  3.22122526E+01 -5.87605913E+00  1.29826294E+01
  12   12   12     Ge   32  --   1.02977313E+02  2.96580765E+01 -1.06776879E+01  1.29847963E+01
  13   13   13     Ge   32  --   1.07215192E+02  2.96036138E+01  8.62143179E+00  1.29731222E+01
  14   14   14     Ge   32  --   1.06503645E+02  3.60732591E+01 -3.59044658E+01  1.29761981E+01
  15   15   15     Ge   32  --   1.06435574E+02  2.98831082E+01 -2.58727306E+00  1.29855895E+01
  16   16   16     Ge   32  --   1.05959140E+02  3.03356211E+01 -6.17200633E+00  1.29827885E+01
  17   17   17     Ge   32  --   1.05466138E+02  2.96384721E+01 -3.88680517E+00  1.29805433E+01
  18   18   18     Ge   32  --   1.06131224E+02  4.13910533E+01 -3.36384621E+01  1.29772695E+01
  19   19   19     Ge   32  --   1.05787461E+02  3.14135331E+01 -8.03706118E+00  1.29808852E+01
  20   20   20     Ge   32  --   1.07045421E+02  3.34534427E+01 -1.81366573E+01  1.29738257E+01
  21   21   21     Se   34  --   2.29849585E+02  3.30757276E+01  2.35549893E+00  6.60363122E+00
  22   22   22     Se   34  --   2.18789983E+02  3.68381722E+01  3.25817330E-01  6.55090059E+00
  23   23   23     Se   34  --   2.64728297E+02  3.34104080E+01 -1.72420173E+00  6.62851096E+00
  24   24   24     Se   34  --   2.49523339E+02  3.32654088E+01  5.43363232E+00  6.64958256E+00
  25   25   25     Se   34  --   2.48321757E+02  3.35701279E+01  3.13880018E+00  6.56271118E+00
  26   26   26     Se   34  --   2.10281269E+02  3.31105238E+01 -3.73956857E+00  6.68488509E+00
  27   27   27     Se   34  --   2.04544317E+02  3.41800751E+01  3.00693359E+00  6.92650224E+00
  28   28   28     Se   34  --   2.26979996E+02  3.45275620E+01  3.26943748E-01  6.93464568E+00
  29   29   29     Se   34  --   2.70779581E+02  3.33994336E+01  6.03031721E-01  6.82320927E+00
  30   30   30     Se   34  --   2.99606907E+02  3.40968211E+01 -1.03623100E+00  6.84810684E+00
  31   31   31     Se   34  --   2.66075179E+02  3.53707308E+01  2.50162800E+00  6.91841678E+00
  32   32   32     Se   34  --   2.58559359E+02  3.37745889E+01  1.81110889E+01  6.82241090E+00
  33   33   33     Se   34  --   2.32443905E+02  3.37647382E+01  1.60834315E+00  6.85276617E+00
  34   34   34     Se   34  --   2.70731864E+02  3.34278748E+01  2.21179380E+01  6.86090487E+00
  35   35   35     Se   34  --   2.48928281E+02  3.33202297E+01  7.96696816E+00  6.84235188E+00
  36   36   36     Se   34  --   3.31223120E+02  4.08894970E+01  3.40056535E+01  6.87073699E+00
  37   37   37     Se   34  --   2.53320794E+02  3.42774129E+01  2.16872012E+00  6.89469907E+00
  38   38   38     Se   34  --   2.99694794E+02  3.35581626E+01 -7.41982240E-01  6.83975575E+00
  39   39   39     Se   34  --   2.60093034E+02  3.62999505E+01  2.73804390E+00  6.61808644E+00
  40   40   40     Se   34  --   3.05801688E+02  3.38813121E+01  2.26036935E+00  6.59766894E+00
  41   41   41     Se   34  --   2.03789334E+02  3.67204825E+01 -6.80942157E+00  6.60208750E+00
  42   42   42     Se   34  --   2.45100555E+02  3.31790709E+01  1.34547020E+00  6.65165888E+00
  43   43   43     Se   34  --   3.26346634E+02  3.56549210E+01  5.54096035E+00  6.83232641E+00
  44   44   44     Se   34  --   3.02710431E+02  3.94515179E+01 -6.99094720E+00  6.61697347E+00
  45   45   45     Se   34  --   2.79999077E+02  3.39529918E+01  3.66180835E+00  6.60577761E+00
  46   46   46     Se   34  --   2.82647265E+02  3.34600270E+01  3.93144025E-01  6.84665904E+00
  47   47   47     Se   34  --   3.06580051E+02  3.42212251E+01  1.03893345E+00  6.83391256E+00
  48   48   48     Se   34  --   2.51483431E+02  3.41904491E+01  4.27200547E+00  6.84023376E+00
  49   49   49     Se   34  --   3.20952812E+02  4.14629546E+01 -1.58881587E+01  6.82155613E+00
  50   50   50     Se   34  --   3.10092500E+02  3.49414421E+01  6.83133342E+00  6.82442632E+00
  51   51   51     Se   34  --   3.01654617E+02  3.39626953E+01  3.20783338E+00  6.85280186E+00
  52   52   52     Se   34  --   2.94431354E+02  3.34015037E+01  1.36373301E+01  6.84805875E+00
  53   53   53     Se   34  --   3.22053801E+02  3.42288626E+01  1.99740641E+00  6.87713827E+00
  54   54   54     Se   34  --   2.43892729E+02  3.78138021E+01  1.11348918E+01  6.92152886E+00
  55   55   55     Se   34  --   2.96884905E+02  3.33414490E+01  7.55161237E+00  6.81674684E+00
  56   56   56     Se   34  --   2.89998214E+02  3.33760710E+01  3.10135018E+00  6.82032786E+00
  57   57   57     Y    39  --   1.04135525E+02  4.27476645E+01 -1.39837639E+01  9.05171366E+00
  58   58   58     Y    39  --   1.03816622E+02  3.62202725E+01  2.73891917E-01  9.05002057E+00
  59   59   59     Y    39  --   1.03630113E+02  3.57558467E+01 -2.15724814E+00  9.05307739E+00
  60   60   60     Y    39  --   1.03026025E+02  3.75187929E+01  2.81493356E+00  9.05852487E+00
  61   61   61     La   57  --   1.44866222E+02  5.38660928E+01 -2.24652915E+00  9.13630271E+00
  62   62   62     La   57  --   1.40715991E+02  5.35420338E+01  3.02619313E+00  9.16120884E+00
  63   63   63     La   57  --   1.48026116E+02  5.31994180E+01 -2.77518167E+00  8.94344673E+00
  64   64   64     La   57  --   1.44684553E+02  5.33164512E+01 -5.20852053E+00  9.13294416E+00
  65    --   --    ??   --  --   3.13797668E+00  1.12361165E-04  4.34053986E-03  1.09877319E-04
  66    --   --    ??   --  --   4.65061744E+00  4.85188995E-05 -3.57943055E-01  4.70308177E-05
  67    --   --    ??   --  --   5.43184193E+00  2.70932097E-05 -7.20929930E-04  2.67112989E-05
  68    --   --    ??   --  --   5.28272615E+00  2.24622474E-05  1.79378094E-02  2.26735403E-05
  69    --   --    ??   --  --   3.02802239E+00  3.37954635E-05  6.24124362E-05  3.18199133E-05
  70    --   --    ??   --  --   5.29155001E+00  2.16830828E-05  1.00939338E-01  2.20352173E-05
  71    --   --    ??   --  --   5.51273715E+00  1.99277241E-05 -5.81849805E-04  2.02068163E-05
  72    --   --    ??   --  --   8.01170627E+00  2.81888310E-05 -3.04674787E-02  2.80044417E-05
  73    --   --    ??   --  --   3.90497274E+00  2.01873039E-05 -8.82622613E-03  1.90925890E-05
  74    --   --    ??   --  --   2.25670969E+00  9.36828423E-06  2.01404560E-04  9.09942900E-06
  75    --   --    ??   --  --   2.74689390E+00  9.02845128E-06 -3.05914576E-02  9.10384963E-06
  76    --   --    ??   --  --   1.81640799E+00  2.54700552E-06  1.03814050E+00  2.53865860E-06
  77    --   --    ??   --  --   7.38449132E-01  7.27981010E-07  7.17851382E-01  6.76745981E-07
  78    --   --    ??   --  --   7.30804578E-01  6.35040316E-07 -3.02375864E-01  6.14677395E-07
  79    --   --    ??   --  --   1.71513808E+00  1.35596538E-06 -3.01307200E-01  1.38653507E-06
  80    --   --    ??   --  --   1.28552809E+00  9.34944724E-07 -1.44098322E-01  9.07102380E-07
------------------------------------------------------------------------------------------------
  Sum                            1.34456122E+04  2.07988640E+03 -1.14161181E-11  5.11999999E+02
```

The error bar is the root of the sum of the squares of the two changes in each element's mean. It covers the settings and the choice between these two functionals, and not the choice of how to divide space.

| Element | First run (e) | Lighter settings (e) | HSE06 (e) | ± |
| --- | --- | --- | --- | --- |
| Li | +0.908 | +0.908 | +0.901 | 0.006 |
| La | +1.871 | +1.874 | +1.907 | 0.032 |
| Y | +1.929 | +1.931 | +1.947 | 0.016 |
| Ge | +0.973 | +0.970 | +1.015 | 0.045 |
| Se | -0.758 | -0.757 | -0.776 | 0.019 |
| Cl | -0.810 | -0.810 | -0.815 | 0.005 |

Hirshfeld's rule divides space otherwise. It shares the density at each point among the atoms in proportion to their free, neutral densities, and usually gives smaller charges. Here it was applied to the smooth valence density of the first run.

```
* Integrated atomic properties
# Integrable properties 1 to 4
# Id   cp   ncp   Name  Z   mult     Volume            Pop             Lap          electrons
  1    1    1      Li   3   --   2.61732259E+02  2.80356423E+00  1.42809040E+00  2.78646716E+00
  2    2    2      Li   3   --   2.05095393E+02  2.86366337E+00  1.53738160E+00  2.84583382E+00
  3    3    3      Li   3   --   1.12543846E+02  2.91112875E+00  1.36954906E+00  2.88200021E+00
  4    4    4      Li   3   --   3.31614301E+02  2.77348992E+00  1.34779676E+00  2.75860250E+00
  5    5    5      Cl   17  --   1.75236846E+02  1.70309775E+01 -1.25870523E+00  7.27046459E+00
  6    6    6      Cl   17  --   1.70703044E+02  1.70321350E+01 -1.38192065E+00  7.19093703E+00
  7    7    7      Cl   17  --   1.99088245E+02  1.70918219E+01 -1.34241099E+00  7.19196124E+00
  8    8    8      Cl   17  --   2.30029906E+02  1.70750188E+01 -1.19549633E+00  7.21288782E+00
  9    9    9      Ge   32  --   1.47714757E+02  3.05475810E+01  5.94734162E-01  1.37050078E+01
  10   10   10     Ge   32  --   1.45222267E+02  3.46333062E+01  5.72549112E-01  1.36893702E+01
  11   11   11     Ge   32  --   1.56858566E+02  3.54800091E+01  6.03434127E-01  1.36837068E+01
  12   12   12     Ge   32  --   1.45280566E+02  3.06686201E+01  6.12217551E-01  1.36873738E+01
  13   13   13     Ge   32  --   1.82643898E+02  3.09657473E+01  7.06747048E-01  1.36859730E+01
  14   14   14     Ge   32  --   1.59222913E+02  3.15845516E+01  6.53431795E-01  1.36849644E+01
  15   15   15     Ge   32  --   1.73340680E+02  3.08716992E+01  7.25188161E-01  1.36917692E+01
  16   16   16     Ge   32  --   1.77928744E+02  4.46859442E+01  5.28598792E-01  1.36916210E+01
  17   17   17     Ge   32  --   1.71576121E+02  3.05629360E+01  6.91906044E-01  1.36910178E+01
  18   18   18     Ge   32  --   1.79568316E+02  3.27650512E+01  6.97250053E-01  1.36895192E+01
  19   19   19     Ge   32  --   1.51705927E+02  3.10626269E+01  6.20756013E-01  1.36827728E+01
  20   20   20     Ge   32  --   1.76533343E+02  3.13903135E+01  6.91693119E-01  1.36852403E+01
  21   21   21     Se   34  --   2.02027617E+02  3.29742101E+01 -6.86484986E-01  6.07115494E+00
  22   22   22     Se   34  --   1.83507695E+02  3.27335273E+01 -6.30667192E-01  6.07161188E+00
  23   23   23     Se   34  --   2.31631246E+02  3.66375224E+01 -7.41666413E-01  6.08502861E+00
  24   24   24     Se   34  --   2.10115709E+02  3.72560897E+01 -8.02060910E-01  6.08639275E+00
  25   25   25     Se   34  --   2.12840369E+02  3.27489296E+01 -6.47793755E-01  6.06681164E+00
  26   26   26     Se   34  --   1.71139410E+02  3.28304798E+01 -8.66717003E-01  6.08005627E+00
  27   27   27     Se   34  --   1.63046952E+02  3.31713420E+01 -1.12195664E+00  6.18759802E+00
  28   28   28     Se   34  --   1.76102707E+02  3.46075345E+01 -1.15957281E+00  6.19223053E+00
  29   29   29     Se   34  --   2.02076124E+02  3.43961763E+01 -9.70124108E-01  6.20384749E+00
  30   30   30     Se   34  --   2.36795911E+02  3.35270738E+01 -8.75408304E-01  6.20534521E+00
  31   31   31     Se   34  --   1.93478688E+02  3.30873203E+01 -1.05753648E+00  6.21724531E+00
  32   32   32     Se   34  --   2.06112644E+02  3.35619456E+01 -8.49607376E-01  6.22859361E+00
  33   33   33     Se   34  --   1.83364966E+02  3.37811865E+01 -9.75740962E-01  6.19396076E+00
  34   34   34     Se   34  --   2.07314052E+02  3.32120294E+01 -9.57985046E-01  6.20621773E+00
  35   35   35     Se   34  --   1.98205282E+02  3.39723223E+01 -9.17429477E-01  6.20180982E+00
  36   36   36     Se   34  --   2.59416063E+02  3.59756340E+01 -9.38821368E-01  6.20899013E+00
  37   37   37     Se   34  --   1.86971330E+02  3.28216842E+01 -1.01833750E+00  6.21305473E+00
  38   38   38     Se   34  --   2.11974834E+02  3.37601475E+01 -9.02725992E-01  6.22493429E+00
  39   39   39     Se   34  --   2.25113154E+02  3.27481717E+01 -6.82433882E-01  6.08403171E+00
  40   40   40     Se   34  --   2.72500811E+02  3.31396547E+01 -6.20978326E-01  6.08998794E+00
  41   41   41     Se   34  --   1.74806758E+02  3.37555308E+01 -6.92815578E-01  6.08640760E+00
  42   42   42     Se   34  --   2.03641691E+02  3.30968412E+01 -7.76774697E-01  6.08617508E+00
  43   43   43     Se   34  --   2.55984699E+02  3.32635333E+01 -8.55230702E-01  6.20862449E+00
  44   44   44     Se   34  --   2.60899518E+02  3.49337317E+01 -6.94980692E-01  6.08789570E+00
  45   45   45     Se   34  --   2.30793530E+02  3.26827079E+01 -6.65169092E-01  6.08528407E+00
  46   46   46     Se   34  --   2.28548173E+02  3.33745308E+01 -9.05463162E-01  6.20203437E+00
  47   47   47     Se   34  --   2.45506340E+02  3.72277835E+01 -9.50200596E-01  6.20675203E+00
  48   48   48     Se   34  --   1.91692261E+02  3.37335381E+01 -9.94097092E-01  6.19774120E+00
  49   49   49     Se   34  --   2.51637186E+02  3.32996892E+01 -9.06549073E-01  6.20531575E+00
  50   50   50     Se   34  --   2.42973016E+02  3.50363845E+01 -9.27741184E-01  6.20370110E+00
  51   51   51     Se   34  --   2.39843500E+02  3.34647830E+01 -9.19124068E-01  6.21034874E+00
  52   52   52     Se   34  --   2.32540314E+02  3.53313985E+01 -9.33477092E-01  6.20590221E+00
  53   53   53     Se   34  --   2.46196068E+02  3.28372689E+01 -9.25292466E-01  6.20930529E+00
  54   54   54     Se   34  --   1.79629783E+02  3.65097664E+01 -1.11948318E+00  6.19964972E+00
  55   55   55     Se   34  --   2.37425599E+02  3.43427649E+01 -8.98752506E-01  6.20727757E+00
  56   56   56     Se   34  --   2.25351538E+02  3.29501874E+01 -9.15961792E-01  6.20528183E+00
  57   57   57     Y    39  --   2.13239809E+02  3.75143254E+01  2.66873628E+00  1.06759881E+01
  58   58   58     Y    39  --   2.20623313E+02  4.19107669E+01  2.68331886E+00  1.06888733E+01
  59   59   59     Y    39  --   2.07578498E+02  4.31366856E+01  2.66489945E+00  1.06730877E+01
  60   60   60     Y    39  --   2.22744651E+02  4.24932696E+01  2.69307906E+00  1.06968961E+01
  61   61   61     La   57  --   2.79050356E+02  5.56336480E+01  3.05223747E+00  1.07712915E+01
  62   62   62     La   57  --   2.39621450E+02  5.53392383E+01  3.03631803E+00  1.07982492E+01
  63   63   63     La   57  --   3.59312143E+02  6.33959837E+01  3.46494882E+00  1.05980006E+01
  64   64   64     La   57  --   2.68596542E+02  5.54907478E+01  3.03883294E+00  1.07635227E+01
------------------------------------------------------------------------------------------------
  Sum                            1.34456122E+04  2.09249827E+03  1.32627820E-09  5.12000000E+02
```

critic2 took 68.7 s, reading the grids included, with 16 threads (AMD EPYC).

| Element | Valence | Mean N | Hirshfeld charge (e) | Bader charge (e) |
| --- | --- | --- | --- | --- |
| Li | 3 | 2.818 | +0.182 | +0.908 |
| La | 11 | 10.733 | +0.267 | +1.871 |
| Y | 11 | 10.684 | +0.316 | +1.929 |
| Ge | 14 | 13.689 | +0.311 | +0.973 |
| Se | 6 | 6.165 | -0.165 | -0.758 |
| Cl | 7 | 7.217 | -0.217 | -0.810 |

The nominal charges are oxidation states that were assumed with the composition, and not calculated, so they need not be this structure's. Against them the mean Bader charges are Li +0.91 for +1 (91%), La +1.87 for +3 (62%), Y +1.93 for +3 (64%), Ge +0.97 for +4 (24%), Se -0.76 for -2 (38%) and Cl -0.81 for -1 (81%).

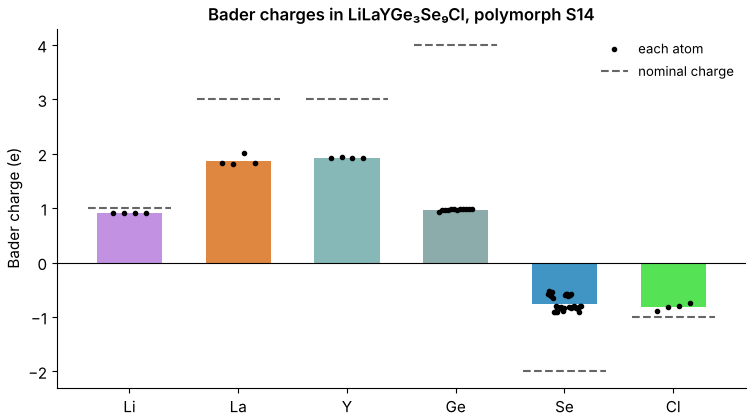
The Bader charge of each atom (dots) and each element's mean (bars), with the assumed nominal charges (dashed).

Neighbours are pairs with no third atom in the sphere that they span, and within 1.2 times either atom's nearest distance, with each distance scaled by the two covalent radii. A contact with under a fifth of the density of the densest one between the same elements is left out, as is one whose line dips twice. Along each pair's straight line the density of all electrons was interpolated, and its least value found. That lies close to the bond critical point of an unbent bond. It is low where closed shells touch, and higher where electrons are shared. Its place divides the distance into two radii.

| Pair | Distance (Å) | In the cell | Least density (e/Å³) | First radius (Å) | Second radius (Å) |
| --- | --- | --- | --- | --- | --- |
| Ge6–Se12 | 2.278 | 1 | 0.688 | 1.07 | 1.21 |
| Ge3–Se18 | 2.294 | 1 | 0.671 | 1.08 | 1.22 |
| Ge4–Se17 | 2.296 | 1 | 0.670 | 1.08 | 1.22 |
| Ge1–Se9 | 2.303 | 1 | 0.661 | 1.08 | 1.22 |
| Ge11–Se11 | 2.307 | 1 | 0.660 | 1.08 | 1.22 |
| Ge2–Se28 | 2.312 | 1 | 0.653 | 1.09 | 1.23 |
| Ge5–Se29 | 2.314 | 1 | 0.655 | 1.09 | 1.23 |
| Ge8–Se23 | 2.315 | 1 | 0.656 | 1.06 | 1.25 |
| Ge12–Se30 | 2.315 | 1 | 0.655 | 1.09 | 1.23 |
| Ge7–Se27 | 2.318 | 1 | 0.653 | 1.09 | 1.23 |
| Ge9–Se36 | 2.318 | 1 | 0.648 | 1.09 | 1.23 |
| Ge10–Se35 | 2.318 | 1 | 0.648 | 1.09 | 1.23 |
| Ge11–Se13 | 2.320 | 1 | 0.648 | 1.09 | 1.23 |
| Ge3–Se15 | 2.322 | 1 | 0.647 | 1.09 | 1.23 |
| Ge12–Se32 | 2.331 | 1 | 0.638 | 1.10 | 1.24 |
| Ge5–Se31 | 2.333 | 1 | 0.637 | 1.10 | 1.24 |
| Ge6–Se14 | 2.333 | 1 | 0.634 | 1.07 | 1.26 |
| Ge4–Se34 | 2.334 | 1 | 0.635 | 1.07 | 1.26 |
| Ge9–Se33 | 2.336 | 1 | 0.634 | 1.07 | 1.26 |
| Ge10–Se16 | 2.336 | 1 | 0.635 | 1.07 | 1.26 |
| Ge8–Se10 | 2.337 | 1 | 0.629 | 1.08 | 1.26 |
| Ge7–Se26 | 2.340 | 1 | 0.625 | 1.08 | 1.26 |
| Ge1–Se8 | 2.354 | 1 | 0.612 | 1.08 | 1.27 |
| Ge2–Se7 | 2.360 | 1 | 0.606 | 1.09 | 1.27 |
| Ge1–Se25 | 2.427 | 1 | 0.548 | 1.12 | 1.31 |
| Ge1–Se2 | 2.430 | 1 | 0.553 | 1.12 | 1.31 |
| Ge2–Se5 | 2.430 | 1 | 0.548 | 1.12 | 1.31 |
| Ge4–Se6 | 2.433 | 1 | 0.545 | 1.12 | 1.31 |
| Ge11–Se21 | 2.437 | 1 | 0.542 | 1.12 | 1.32 |
| Ge2–Se2 | 2.443 | 1 | 0.539 | 1.12 | 1.32 |
| Ge4–Se1 | 2.445 | 1 | 0.535 | 1.12 | 1.32 |
| Ge9–Se24 | 2.446 | 1 | 0.535 | 1.13 | 1.32 |
| Ge12–Se3 | 2.446 | 1 | 0.536 | 1.13 | 1.32 |
| Ge8–Se20 | 2.448 | 1 | 0.533 | 1.13 | 1.32 |
| Ge10–Se19 | 2.448 | 1 | 0.533 | 1.13 | 1.32 |
| Ge6–Se21 | 2.449 | 1 | 0.530 | 1.13 | 1.32 |
| Ge7–Se20 | 2.449 | 1 | 0.532 | 1.13 | 1.32 |
| Ge9–Se1 | 2.450 | 1 | 0.532 | 1.13 | 1.32 |
| Ge5–Se4 | 2.453 | 1 | 0.528 | 1.13 | 1.32 |
| Ge5–Se3 | 2.454 | 1 | 0.528 | 1.10 | 1.35 |
| Ge10–Se24 | 2.456 | 1 | 0.526 | 1.13 | 1.33 |
| Ge3–Se19 | 2.461 | 1 | 0.522 | 1.13 | 1.33 |
| Ge11–Se22 | 2.462 | 1 | 0.519 | 1.11 | 1.35 |
| Ge8–Se25 | 2.463 | 1 | 0.519 | 1.13 | 1.33 |
| Ge12–Se22 | 2.466 | 1 | 0.518 | 1.13 | 1.33 |
| Ge7–Se5 | 2.469 | 1 | 0.516 | 1.14 | 1.33 |
| Ge6–Se4 | 2.474 | 1 | 0.508 | 1.11 | 1.36 |
| Ge3–Se6 | 2.512 | 1 | 0.475 | 1.13 | 1.38 |
| La3–Cl4 | 2.700 | 1 | 0.382 | 1.35 | 1.35 |
| La3–Cl3 | 2.786 | 1 | 0.317 | 1.39 | 1.39 |
| La3–Cl2 | 2.815 | 1 | 0.295 | 1.41 | 1.41 |
| Y1–Se15 | 2.868 | 1 | 0.274 | 1.32 | 1.55 |
| Y3–Se33 | 2.882 | 1 | 0.267 | 1.33 | 1.56 |
| Y1–Se16 | 2.887 | 1 | 0.265 | 1.33 | 1.56 |
| Y3–Se34 | 2.891 | 1 | 0.257 | 1.33 | 1.56 |
| Y4–Se16 | 2.894 | 1 | 0.259 | 1.33 | 1.56 |
| Y4–Se33 | 2.896 | 1 | 0.257 | 1.33 | 1.56 |
| Y4–Se31 | 2.897 | 1 | 0.256 | 1.33 | 1.56 |
| Y2–Se23 | 2.899 | 1 | 0.256 | 1.33 | 1.57 |
| Y3–Se32 | 2.899 | 1 | 0.257 | 1.33 | 1.57 |
| Y3–Se26 | 2.899 | 1 | 0.254 | 1.33 | 1.57 |
| Y4–Se32 | 2.908 | 1 | 0.250 | 1.34 | 1.57 |
| Y1–Se10 | 2.909 | 1 | 0.248 | 1.34 | 1.57 |
| Y1–Se31 | 2.914 | 1 | 0.249 | 1.34 | 1.57 |
| Y2–Se27 | 2.914 | 1 | 0.248 | 1.34 | 1.57 |
| Y3–Se13 | 2.918 | 1 | 0.246 | 1.34 | 1.58 |
| Y2–Se29 | 2.924 | 1 | 0.245 | 1.35 | 1.58 |
| Y4–Se10 | 2.933 | 1 | 0.235 | 1.35 | 1.58 |
| Y4–Se26 | 2.940 | 1 | 0.232 | 1.35 | 1.59 |
| Y2–Se30 | 2.946 | 1 | 0.234 | 1.36 | 1.59 |
| Y2–Se36 | 2.948 | 1 | 0.228 | 1.36 | 1.59 |
| Y2–Se35 | 2.953 | 1 | 0.226 | 1.36 | 1.59 |
| Y3–Se7 | 2.953 | 1 | 0.210 | 1.36 | 1.59 |
| Y1–Se14 | 2.966 | 1 | 0.224 | 1.36 | 1.60 |
| Y1–Se8 | 2.996 | 1 | 0.194 | 1.38 | 1.62 |
| Y4–Se24 | 3.200 | 1 | 0.140 | 1.44 | 1.76 |
| Y1–Se19 | 3.244 | 1 | 0.129 | 1.46 | 1.78 |
| Y3–Se1 | 3.272 | 1 | 0.121 | 1.47 | 1.80 |
| Y2–Se20 | 3.336 | 1 | 0.106 | 1.50 | 1.83 |
| Y2–Se3 | 3.418 | 1 | 0.086 | 1.50 | 1.91 |
| La1–Se12 | 2.996 | 1 | 0.276 | 1.47 | 1.53 |
| La2–Se14 | 3.025 | 1 | 0.262 | 1.48 | 1.54 |
| La2–Se13 | 3.036 | 1 | 0.255 | 1.49 | 1.55 |
| La4–Se28 | 3.044 | 1 | 0.235 | 1.49 | 1.55 |
| La4–Se17 | 3.046 | 1 | 0.242 | 1.49 | 1.55 |
| La4–Se27 | 3.051 | 1 | 0.248 | 1.49 | 1.56 |
| La4–Se30 | 3.061 | 1 | 0.245 | 1.50 | 1.56 |
| La1–Se9 | 3.066 | 1 | 0.223 | 1.50 | 1.56 |
| La2–Se7 | 3.069 | 1 | 0.238 | 1.50 | 1.57 |
| La2–Se15 | 3.074 | 1 | 0.236 | 1.51 | 1.57 |
| La1–Se23 | 3.078 | 1 | 0.235 | 1.51 | 1.57 |
| La1–Se18 | 3.079 | 1 | 0.231 | 1.51 | 1.57 |
| La1–Se29 | 3.085 | 1 | 0.234 | 1.51 | 1.57 |
| La2–Se8 | 3.096 | 1 | 0.226 | 1.52 | 1.58 |
| La4–Se36 | 3.097 | 1 | 0.225 | 1.52 | 1.58 |
| La4–Se11 | 3.098 | 1 | 0.221 | 1.52 | 1.58 |
| La2–Se34 | 3.106 | 1 | 0.218 | 1.52 | 1.58 |
| La1–Se35 | 3.111 | 1 | 0.218 | 1.52 | 1.59 |
| La3–Se7 | 3.186 | 1 | 0.176 | 1.56 | 1.62 |
| La3–Se9 | 3.225 | 1 | 0.171 | 1.58 | 1.64 |
| La3–Se28 | 3.235 | 1 | 0.165 | 1.59 | 1.65 |
| La2–Se21 | 3.261 | 1 | 0.165 | 1.57 | 1.70 |
| La3–Se8 | 3.280 | 1 | 0.149 | 1.61 | 1.67 |
| La4–Se22 | 3.330 | 1 | 0.141 | 1.60 | 1.73 |
| La1–Se25 | 3.358 | 1 | 0.136 | 1.61 | 1.75 |
| La1–Se4 | 3.367 | 1 | 0.130 | 1.62 | 1.75 |
| La4–Se5 | 3.415 | 1 | 0.122 | 1.64 | 1.78 |
| La2–Se2 | 3.506 | 1 | 0.100 | 1.68 | 1.82 |
| La2–Se6 | 3.545 | 1 | 0.092 | 1.70 | 1.84 |
| Li4–Cl1 | 2.293 | 1 | 0.158 | 0.78 | 1.51 |
| Li4–Cl3 | 2.309 | 1 | 0.147 | 0.79 | 1.52 |
| Li1–Cl1 | 2.319 | 1 | 0.146 | 0.79 | 1.53 |
| Li2–Cl4 | 2.324 | 1 | 0.141 | 0.79 | 1.53 |
| Li4–Cl2 | 2.346 | 1 | 0.135 | 0.80 | 1.55 |
| Li2–Cl1 | 2.358 | 1 | 0.131 | 0.80 | 1.56 |
| Li1–Cl2 | 2.452 | 1 | 0.102 | 0.81 | 1.64 |
| Li2–Cl3 | 2.568 | 1 | 0.078 | 0.85 | 1.72 |
| Y3–Y4 | 3.772 | 1 | 0.075 | 1.89 | 1.89 |
| Y1–Y4 | 3.780 | 1 | 0.075 | 1.89 | 1.89 |
| Li3–Se12 | 2.653 | 1 | 0.094 | 0.85 | 1.80 |
| Li3–Se11 | 2.714 | 1 | 0.083 | 0.87 | 1.85 |
| Li3–Se18 | 2.724 | 1 | 0.085 | 0.87 | 1.85 |
| Li2–Se11 | 2.776 | 1 | 0.067 | 0.89 | 1.89 |
| Li1–Se17 | 2.792 | 1 | 0.067 | 0.89 | 1.90 |
| Li3–Se17 | 2.822 | 1 | 0.068 | 0.90 | 1.92 |
| Li1–Se34 | 2.939 | 1 | 0.047 | 0.94 | 2.00 |
| La2–Y1 | 3.902 | 1 | 0.065 | 1.99 | 1.91 |
| La2–Y3 | 3.946 | 1 | 0.064 | 2.01 | 1.93 |
| La4–Y2 | 3.991 | 1 | 0.065 | 2.00 | 2.00 |
| La1–Y2 | 4.005 | 1 | 0.064 | 2.00 | 2.00 |
| Li3–La4 | 3.825 | 1 | 0.040 | 1.11 | 2.72 |
| Li3–La1 | 3.862 | 1 | 0.050 | 1.04 | 2.82 |

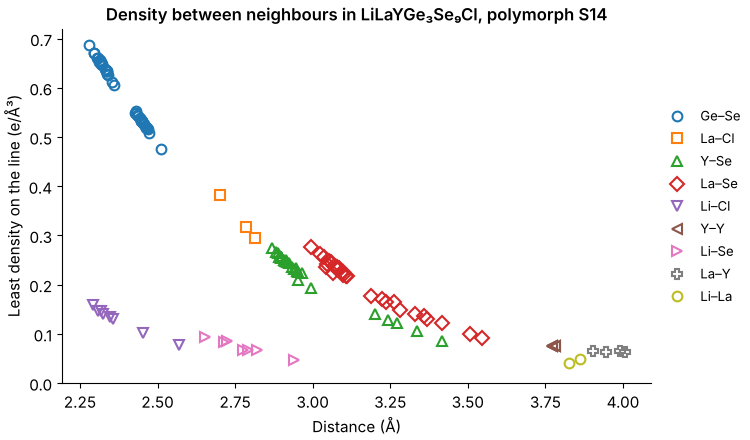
The least electron density on the straight line between each pair of neighbours, against their distance.

This is the density in e/Å³ along the densest contact of each pair of elements, against the share of the way from the first atom to the second.

| Share | Ge–Se, 2.28 Å | La–Cl, 2.70 Å | Y–Se, 2.87 Å | La–Se, 3.00 Å | Li–Cl, 2.29 Å | Y–Y, 3.78 Å | Li–Se, 2.65 Å | La–Y, 3.90 Å | Li–La, 3.86 Å |
| --- | --- | --- | --- | --- | --- | --- | --- | --- | --- |
| 0.15 | 32.7 | 25.6 | 8.5 | 16.5 | 2.43 | 3.94 | 1.44 | 4.88 | 0.279 |
| 0.20 | 10.5 | 6.89 | 3.88 | 4.41 | 0.827 | 1.78 | 0.432 | 1.94 | 0.0759 |
| 0.25 | 3.52 | 2.9 | 2.19 | 2.18 | 0.325 | 0.669 | 0.158 | 0.91 | 0.0505 |
| 0.30 | 1.51 | 1.73 | 1.12 | 1.27 | 0.177 | 0.252 | 0.0971 | 0.391 | 0.0504 |
| 0.35 | 0.917 | 1.05 | 0.575 | 0.726 | 0.16 | 0.121 | 0.1 | 0.172 | 0.0532 |
| 0.40 | 0.737 | 0.653 | 0.345 | 0.431 | 0.198 | 0.0848 | 0.129 | 0.0947 | 0.0554 |
| 0.45 | 0.69 | 0.446 | 0.276 | 0.303 | 0.273 | 0.0763 | 0.177 | 0.0707 | 0.0568 |
| 0.50 | 0.698 | 0.382 | 0.29 | 0.277 | 0.389 | 0.0746 | 0.249 | 0.065 | 0.0591 |
| 0.55 | 0.756 | 0.422 | 0.358 | 0.318 | 0.562 | 0.076 | 0.355 | 0.0661 | 0.0672 |
| 0.60 | 0.864 | 0.558 | 0.475 | 0.415 | 0.811 | 0.0842 | 0.509 | 0.0739 | 0.0945 |
| 0.65 | 1.05 | 0.801 | 0.655 | 0.578 | 1.15 | 0.12 | 0.729 | 0.103 | 0.178 |
| 0.70 | 1.47 | 1.17 | 0.915 | 0.825 | 1.56 | 0.251 | 1.05 | 0.211 | 0.409 |
| 0.75 | 2.92 | 1.64 | 1.37 | 1.23 | 1.96 | 0.669 | 1.7 | 0.571 | 0.942 |
| 0.80 | 8.87 | 2.1 | 2.92 | 2.43 | 2.65 | 1.78 | 4.19 | 1.58 | 1.99 |
| 0.85 | 32.2 | 3.87 | 11.8 | 9.53 | 7.91 | 3.94 | 17 | 3.67 | 5.08 |

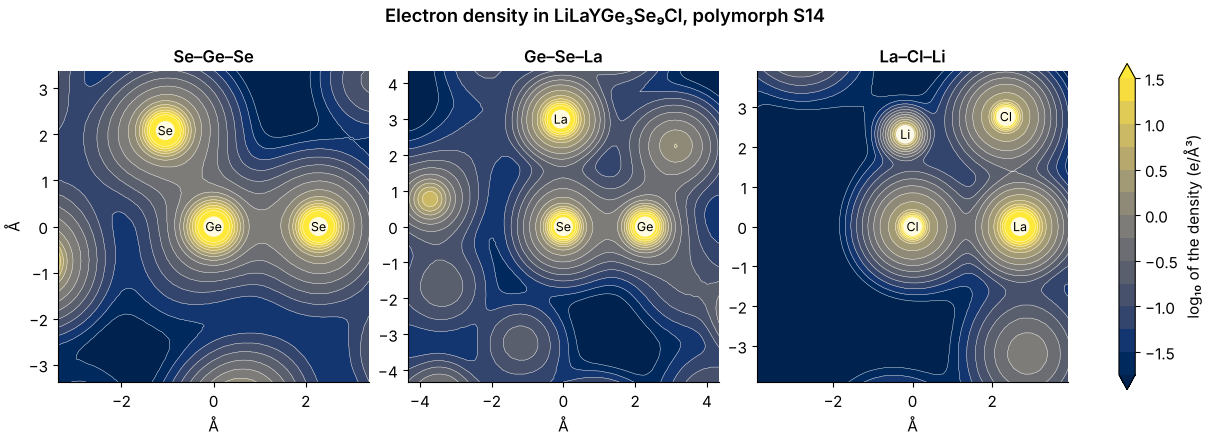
The density of all electrons in planes through Se–Ge–Se, Ge–Se–La and La–Cl–Li, with contours a quarter of a decade apart. Atoms within 0.35 Å of a plane are labelled.

The electron localisation function, ELF, is near 1 where electrons pair, 0.5 in a uniform gas, and near 0 between closed shells. It was found from the smooth valence orbitals on a grid of 80×80×96 points, so it is only qualitative near a nucleus, and means nothing inside the cores. These are its values along the same lines.

| Share | Ge–Se | La–Cl | Y–Se | La–Se | Li–Cl | Y–Y | Li–Se | La–Y | Li–La |
| --- | --- | --- | --- | --- | --- | --- | --- | --- | --- |
| 0.25 | 0.16 | 0.87 | 0.68 | 0.88 | 0.14 | 0.46 | 0.04 | 0.81 | 0.03 |
| 0.30 | 0.29 | 0.87 | 0.59 | 0.85 | 0.00 | 0.16 | 0.01 | 0.52 | 0.07 |
| 0.35 | 0.39 | 0.78 | 0.40 | 0.71 | 0.07 | 0.04 | 0.10 | 0.15 | 0.10 |
| 0.40 | 0.51 | 0.55 | 0.22 | 0.43 | 0.31 | 0.04 | 0.47 | 0.05 | 0.10 |
| 0.45 | 0.65 | 0.31 | 0.22 | 0.27 | 0.64 | 0.06 | 0.77 | 0.04 | 0.08 |
| 0.50 | 0.75 | 0.26 | 0.45 | 0.33 | 0.81 | 0.08 | 0.86 | 0.06 | 0.06 |
| 0.55 | 0.78 | 0.43 | 0.74 | 0.58 | 0.85 | 0.06 | 0.89 | 0.06 | 0.04 |
| 0.60 | 0.78 | 0.68 | 0.85 | 0.79 | 0.87 | 0.04 | 0.91 | 0.04 | 0.05 |
| 0.65 | 0.75 | 0.82 | 0.89 | 0.87 | 0.88 | 0.04 | 0.91 | 0.04 | 0.17 |
| 0.70 | 0.70 | 0.86 | 0.89 | 0.89 | 0.86 | 0.16 | 0.91 | 0.13 | 0.55 |
| 0.75 | 0.62 | 0.85 | 0.87 | 0.88 | 0.82 | 0.46 | 0.88 | 0.43 | 0.81 |

| Pair | Mean ELF where the density is least |
| --- | --- |
| Ge–Se | 0.70 |
| La–Cl | 0.23 |
| Y–Se | 0.20 |
| La–Se | 0.22 |
| Li–Cl | 0.03 |
| Y–Y | 0.08 |
| Li–Se | 0.02 |
| La–Y | 0.06 |
| Li–La | 0.04 |

Its maxima above 0.6 that lie over 0.45 Å from every nucleus mark bonding pairs, lone pairs, or the closed outer shell of an anion or a cation. One this close to a heavy atom can lie inside its core. In a void with almost no density the function is unreliable. Those over 0.5 Å beyond the nearest atom's covalent radius aren't listed. This is the highest beside each site.

| Nearest site | ELF | Fractional position | Distance (Å) | Next nearest | Its distance (Å) |
| --- | --- | --- | --- | --- | --- |
| Se5 | 0.94 | 0.638 0.025 0.823 | 0.88 | Ge7 | 2.86 |
| Se20 | 0.94 | 0.638 0.025 0.073 | 0.90 | Ge8 | 2.89 |
| Se24 | 0.94 | 0.975 0.350 0.073 | 0.90 | Ge9 | 2.90 |
| Se2 | 0.94 | 0.662 0.962 0.562 | 0.90 | Cl1 | 2.78 |
| Se19 | 0.94 | 0.975 0.350 0.323 | 0.89 | Ge10 | 2.92 |
| Se1 | 0.94 | 0.975 0.350 0.823 | 0.87 | Ge4 | 2.87 |
| Se25 | 0.94 | 0.625 0.025 0.323 | 0.84 | Ge1 | 2.84 |
| Se21 | 0.94 | 0.388 0.638 0.573 | 0.83 | Ge6 | 2.81 |
| Se22 | 0.93 | 0.338 0.612 0.823 | 0.87 | Ge12 | 2.86 |
| Se3 | 0.93 | 0.325 0.612 0.073 | 0.89 | Ge12 | 2.88 |
| Se10 | 0.93 | 0.225 0.150 0.198 | 0.92 | Ge8 | 2.68 |
| Se26 | 0.93 | 0.225 0.150 0.948 | 0.95 | Ge7 | 2.74 |
| Se6 | 0.93 | 0.962 0.375 0.573 | 0.82 | Li3 | 2.80 |
| Se4 | 0.93 | 0.338 0.600 0.323 | 0.83 | Ge5 | 2.78 |
| Se36 | 0.93 | 0.838 0.762 0.958 | 0.86 | Ge9 | 2.65 |
| Se35 | 0.93 | 0.825 0.775 0.198 | 0.90 | Ge10 | 2.76 |
| Se32 | 0.93 | 0.588 0.225 0.948 | 0.88 | Ge12 | 2.73 |
| Se31 | 0.93 | 0.588 0.225 0.198 | 0.90 | Ge5 | 2.73 |
| Se27 | 0.93 | 0.362 0.850 0.958 | 0.89 | Ge7 | 2.70 |
| Se16 | 0.93 | 0.150 0.638 0.198 | 0.95 | Ge10 | 2.83 |
| Se15 | 0.93 | 0.162 0.625 0.438 | 0.90 | Ge3 | 2.78 |
| Se33 | 0.93 | 0.162 0.625 0.948 | 0.85 | Ge9 | 2.83 |
| Se23 | 0.93 | 0.350 0.850 0.198 | 0.95 | Ge8 | 2.79 |
| Se30 | 0.93 | 0.775 0.388 0.958 | 0.90 | Ge12 | 2.73 |
| Se14 | 0.93 | 0.612 0.212 0.417 | 0.92 | Ge6 | 2.74 |
| Se29 | 0.93 | 0.775 0.400 0.188 | 0.85 | Ge5 | 2.78 |
| Se13 | 0.93 | 0.600 0.212 0.740 | 0.90 | Ge11 | 2.78 |
| Se18 | 0.92 | 0.850 0.762 0.469 | 0.90 | Ge3 | 2.61 |
| Se12 | 0.92 | 0.775 0.375 0.438 | 0.86 | Ge6 | 2.61 |
| Se34 | 0.92 | 0.150 0.625 0.708 | 0.86 | Li1 | 2.18 |
| Se8 | 0.92 | 0.212 0.162 0.417 | 0.92 | Ge1 | 2.80 |
| Se11 | 0.92 | 0.788 0.350 0.688 | 0.95 | Li2 | 1.84 |
| Se17 | 0.92 | 0.862 0.762 0.698 | 0.94 | Li1 | 1.92 |
| Se28 | 0.92 | 0.500 0.775 0.646 | 0.90 | Ge2 | 2.65 |
| Se7 | 0.92 | 0.250 0.150 0.740 | 0.82 | Ge2 | 2.66 |
| Se9 | 0.91 | 0.475 0.775 0.490 | 0.93 | Ge1 | 2.71 |
| La1 | 0.91 | 0.588 0.650 0.333 | 0.81 | Se4 | 2.56 |
| La2 | 0.91 | 0.388 0.262 0.573 | 0.77 | Se2 | 2.74 |
| La4 | 0.91 | 0.638 0.738 0.812 | 0.76 | Se5 | 2.65 |
| La3 | 0.91 | 0.150 0.100 0.594 | 0.84 | Cl4 | 2.45 |
| Cl1 | 0.90 | 0.762 0.012 0.667 | 0.76 | Se2 | 2.67 |
| Cl2 | 0.90 | 0.162 0.775 0.542 | 0.77 | Li4 | 2.75 |
| Cl3 | 0.90 | 0.938 0.188 0.469 | 0.77 | Li4 | 2.84 |
| Cl4 | 0.90 | 0.062 0.125 0.771 | 0.77 | Li2 | 2.77 |
| Y1 | 0.76 | 0.325 0.388 0.323 | 0.60 | Se15 | 2.67 |
| Y2 | 0.76 | 0.600 0.662 0.073 | 0.60 | Se23 | 2.74 |
| Y3 | 0.76 | 0.325 0.388 0.823 | 0.60 | Se34 | 2.63 |
| Y4 | 0.76 | 0.312 0.400 0.073 | 0.63 | Se33 | 2.62 |

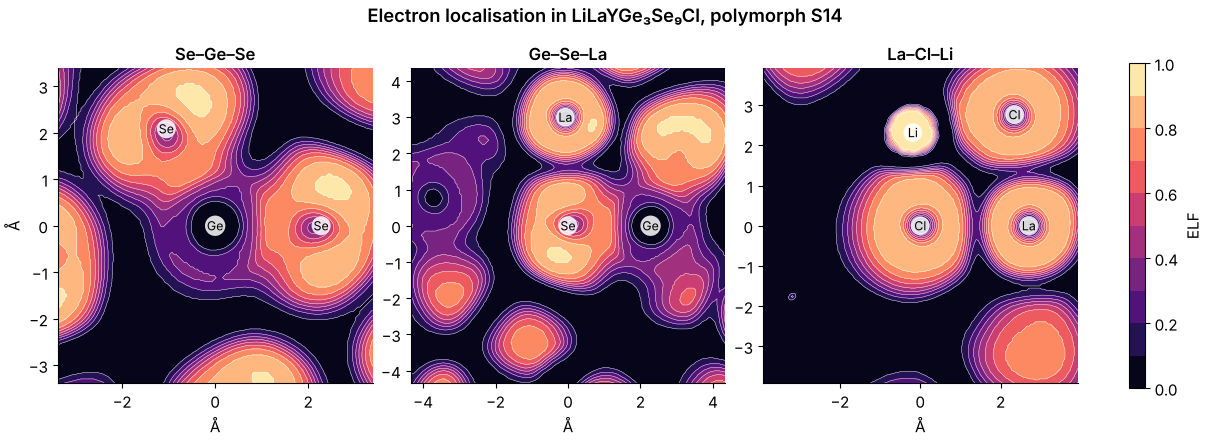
The electron localisation function of the valence electrons in planes through Se–Ge–Se, Ge–Se–La and La–Cl–Li. Atoms within 0.35 Å of a plane are labelled, and values inside their cores mean nothing. Any specks or ragged edges where the density is low are numerical noise.

VASP averages an electron's electrostatic energy in the smooth density over a small sphere round each nucleus. Between atoms of one element, a lower energy tends to bind the core electrons more tightly. It isn't a core level, which also feels exchange and correlation, and the true shape of the atom's own shells inside its sphere. So calculated core levels can split by more or less. These are VASP's values in eV, with the atoms in order of atomic number.

```
 average (electrostatic) potential at core
       1 -44.6593       2 -44.0652       3 -44.4604       4 -44.3561       5-151.4230
       6-152.0453       7-152.0101       8-151.5916       9 -38.8783      10 -38.9797
      11 -38.8702      12 -38.9184      13 -38.8971      14 -38.7910      15 -38.9191
      16 -38.9140      17 -38.9388      18 -38.9134      19 -38.8685      20 -38.9306
      21 -61.3437      22 -61.2435      23 -61.2537      24 -61.2215      25 -61.3673
      26 -61.2520      27 -60.8238      28 -60.8061      29 -60.4557      30 -60.6316
      31 -60.4425      32 -60.1904      33 -60.5181      34 -60.5044      35 -60.4815
      36 -60.5412      37 -60.4537      38 -60.3139      39 -61.2708      40 -61.2873
      41 -61.1734      42 -61.2934      43 -60.4361      44 -61.3156      45 -61.3542
      46 -60.6362      47 -60.4567      48 -60.5248      49 -60.4457      50 -60.4825
      51 -60.5626      52 -60.5962      53 -60.5773      54 -60.6448      55 -60.5212
      56 -60.5579      57 -43.5361      58 -43.3859      59 -43.5590      60 -43.3790
      61-136.6526      62-136.6557      63-137.2800      64-136.7722
```

| Site | Energy at the core (eV) | Below the element's mean (eV) | Madelung potential of the Bader charges (V) | Of the nominal charges (V) |
| --- | --- | --- | --- | --- |
| Li1 | -44.659 | +0.27 | -9.22 | -13.36 |
| Li2 | -44.065 | -0.32 | -9.46 | -13.56 |
| Li3 | -44.460 | +0.08 | -6.37 | -8.21 |
| Li4 | -44.356 | -0.03 | -9.10 | -13.81 |
| La1 | -136.653 | -0.19 | -10.60 | -18.24 |
| La2 | -136.656 | -0.18 | -9.76 | -16.55 |
| La3 | -137.280 | +0.44 | -13.68 | -21.62 |
| La4 | -136.772 | -0.07 | -10.61 | -17.93 |
| Y1 | -43.536 | +0.07 | -11.20 | -18.39 |
| Y2 | -43.386 | -0.08 | -11.35 | -19.09 |
| Y3 | -43.559 | +0.09 | -11.26 | -18.23 |
| Y4 | -43.379 | -0.09 | -11.13 | -18.64 |
| Ge1 | -38.878 | -0.02 | -7.11 | -28.63 |
| Ge2 | -38.980 | +0.08 | -7.52 | -28.97 |
| Ge3 | -38.870 | -0.03 | -8.11 | -29.81 |
| Ge4 | -38.918 | +0.02 | -7.74 | -28.99 |
| Ge5 | -38.897 | 0.00 | -7.81 | -28.88 |
| Ge6 | -38.791 | -0.11 | -8.08 | -29.49 |
| Ge7 | -38.919 | +0.02 | -8.11 | -30.13 |
| Ge8 | -38.914 | +0.01 | -8.11 | -30.04 |
| Ge9 | -38.939 | +0.04 | -7.83 | -29.35 |
| Ge10 | -38.913 | +0.01 | -8.03 | -29.72 |
| Ge11 | -38.868 | -0.03 | -7.97 | -29.06 |
| Ge12 | -38.931 | +0.03 | -7.76 | -28.71 |
| Se1 | -61.344 | +0.57 | +5.58 | +20.60 |
| Se2 | -61.243 | +0.47 | +5.00 | +20.40 |
| Se3 | -61.254 | +0.48 | +5.78 | +20.22 |
| Se4 | -61.221 | +0.44 | +5.89 | +20.26 |
| Se5 | -61.367 | +0.59 | +4.78 | +19.68 |
| Se6 | -61.252 | +0.47 | +6.57 | +21.09 |
| Se7 | -60.824 | +0.05 | +10.19 | +22.93 |
| Se8 | -60.806 | +0.03 | +10.04 | +22.44 |
| Se9 | -60.456 | -0.32 | +7.76 | +19.72 |
| Se10 | -60.632 | -0.15 | +8.43 | +20.20 |
| Se11 | -60.443 | -0.33 | +8.79 | +20.50 |
| Se12 | -60.190 | -0.59 | +7.52 | +19.84 |
| Se13 | -60.518 | -0.26 | +8.63 | +21.81 |
| Se14 | -60.504 | -0.27 | +8.62 | +21.32 |
| Se15 | -60.481 | -0.30 | +8.28 | +20.47 |
| Se16 | -60.541 | -0.24 | +8.85 | +20.86 |
| Se17 | -60.454 | -0.32 | +8.49 | +19.88 |
| Se18 | -60.314 | -0.46 | +7.60 | +18.91 |
| Se19 | -61.271 | +0.49 | +5.50 | +20.11 |
| Se20 | -61.287 | +0.51 | +5.24 | +19.59 |
| Se21 | -61.173 | +0.40 | +5.34 | +20.22 |
| Se22 | -61.293 | +0.52 | +6.04 | +20.71 |
| Se23 | -60.436 | -0.34 | +8.07 | +19.92 |
| Se24 | -61.316 | +0.54 | +5.65 | +20.10 |
| Se25 | -61.354 | +0.58 | +5.46 | +20.17 |
| Se26 | -60.636 | -0.14 | +8.34 | +20.10 |
| Se27 | -60.457 | -0.32 | +8.06 | +19.94 |
| Se28 | -60.525 | -0.25 | +8.10 | +20.22 |
| Se29 | -60.446 | -0.33 | +8.29 | +21.43 |
| Se30 | -60.483 | -0.29 | +8.35 | +21.58 |
| Se31 | -60.563 | -0.21 | +8.93 | +21.93 |
| Se32 | -60.596 | -0.18 | +8.92 | +22.07 |
| Se33 | -60.577 | -0.20 | +9.04 | +21.22 |
| Se34 | -60.645 | -0.13 | +9.47 | +21.37 |
| Se35 | -60.521 | -0.26 | +7.92 | +19.91 |
| Se36 | -60.558 | -0.22 | +8.08 | +20.19 |
| Cl1 | -151.423 | -0.34 | +6.39 | +3.31 |
| Cl2 | -152.045 | +0.28 | +6.44 | +4.43 |
| Cl3 | -152.010 | +0.24 | +6.40 | +5.08 |
| Cl4 | -151.592 | -0.18 | +5.24 | +4.15 |

The Madelung potentials are Ewald sums over point charges at the other nuclei. A higher one binds electrons more tightly, but it leaves out the atom's own charge and the shapes of its neighbours, so it need not follow small shifts. Their energy, E = ½ Σ qV, is -4.11 eV per atom with the Bader charges and -26.59 with the nominal ones.

## Thermal expansion and heat capacity of polymorph S14

The phonons here are calculated in the learned interatomic potential that was used for the structure search.

A harmonic crystal doesn't expand. A real one does because its frequencies change with strain, so that straining it can lower the phonons' free energy at the cost of some elastic energy. Two routes are taken. The first expands to first order about the static structure, which gives every direction. The second finds the least of the free energy over several volumes, which also gives the bulk modulus against temperature, but it keeps the static shape of the cell at each volume. Neither includes the change of frequency that the phonons' own amplitudes bring.

### Polymorph S14

The structure (P1, 64 atoms) was taken from DFT and relaxed again in the learned potential, since phonons need a structure at rest in the forces that are used. Its volume went from 31.132 to 30.474 Å³ per atom, a change of −2.1%, and the furthest that an atom moved within the cell was 0.073 Å. The conventional cell is then a = 12.056, b = 12.089 and c = 15.174 Å, with α = 89.9°, β = 89.4° and γ = 61.9°.

The force constants come from moving each of the 64 atoms of the primitive cell by ±0.02 Å along three axes, in a supercell of 1344 atoms whose shortest repeat is 37.0 Å. On a mesh of 8×8×6 wave vectors, which avoids Γ, the frequencies reach 12.59 THz and average 4.78 THz. The lowest is 0.14 THz, so none is imaginary.

The mesh's modes are spread as follows, per atom of the crystal. Each mode is divided among the elements by their shares of its kinetic energy.

| Frequency (THz) | All | Li | Cl | Ge | Se | Y | La |
| --- | --- | --- | --- | --- | --- | --- | --- |
| 0.00 to 0.42 | 0.0049 | 0.0000 | 0.0002 | 0.0008 | 0.0028 | 0.0004 | 0.0006 |
| 0.42 to 0.84 | 0.0557 | 0.0015 | 0.0100 | 0.0065 | 0.0262 | 0.0037 | 0.0078 |
| 0.84 to 1.26 | 0.1091 | 0.0022 | 0.0121 | 0.0113 | 0.0619 | 0.0077 | 0.0138 |
| 1.26 to 1.68 | 0.1346 | 0.0028 | 0.0095 | 0.0161 | 0.0817 | 0.0108 | 0.0136 |
| 1.68 to 2.10 | 0.1956 | 0.0035 | 0.0127 | 0.0295 | 0.1193 | 0.0107 | 0.0199 |
| 2.10 to 2.52 | 0.2564 | 0.0036 | 0.0135 | 0.0458 | 0.1565 | 0.0149 | 0.0222 |
| 2.52 to 2.94 | 0.1771 | 0.0017 | 0.0092 | 0.0289 | 0.1115 | 0.0102 | 0.0157 |
| 2.94 to 3.36 | 0.1520 | 0.0015 | 0.0050 | 0.0248 | 0.1064 | 0.0070 | 0.0073 |
| 3.36 to 3.78 | 0.2379 | 0.0039 | 0.0183 | 0.0329 | 0.1664 | 0.0063 | 0.0102 |
| 3.78 to 4.20 | 0.1636 | 0.0064 | 0.0109 | 0.0193 | 0.1154 | 0.0044 | 0.0071 |
| 4.20 to 4.62 | 0.1643 | 0.0056 | 0.0097 | 0.0069 | 0.1246 | 0.0038 | 0.0136 |
| 4.62 to 5.04 | 0.1440 | 0.0136 | 0.0055 | 0.0029 | 0.0887 | 0.0090 | 0.0244 |
| 5.04 to 5.46 | 0.1139 | 0.0067 | 0.0102 | 0.0014 | 0.0589 | 0.0234 | 0.0133 |
| 5.46 to 5.88 | 0.1122 | 0.0004 | 0.0015 | 0.0036 | 0.0637 | 0.0380 | 0.0049 |
| 5.88 to 6.30 | 0.1452 | 0.0016 | 0.0127 | 0.0072 | 0.1054 | 0.0139 | 0.0044 |
| 6.30 to 6.72 | 0.1245 | 0.0050 | 0.0099 | 0.0128 | 0.0778 | 0.0171 | 0.0019 |
| 6.72 to 7.14 | 0.0578 | 0.0044 | 0.0087 | 0.0202 | 0.0215 | 0.0012 | 0.0018 |
| 7.14 to 7.56 | 0.1043 | 0.0094 | 0.0064 | 0.0508 | 0.0347 | 0.0014 | 0.0016 |
| 7.56 to 7.98 | 0.0625 | 0.0164 | 0.0089 | 0.0201 | 0.0148 | 0.0005 | 0.0018 |
| 7.98 to 8.40 | 0.0573 | 0.0008 | 0.0002 | 0.0299 | 0.0253 | 0.0008 | 0.0002 |
| 8.40 to 8.82 | 0.0598 | 0.0012 | 0.0002 | 0.0331 | 0.0244 | 0.0007 | 0.0002 |
| 8.82 to 9.24 | 0.1024 | 0.0177 | 0.0026 | 0.0482 | 0.0330 | 0.0004 | 0.0003 |
| 9.24 to 9.66 | 0.1086 | 0.0054 | 0.0006 | 0.0622 | 0.0392 | 0.0009 | 0.0003 |
| 9.66 to 10.08 | 0.0607 | 0.0075 | 0.0007 | 0.0328 | 0.0193 | 0.0002 | 0.0002 |
| 10.08 to 10.50 | 0.0487 | 0.0242 | 0.0028 | 0.0137 | 0.0077 | 0.0000 | 0.0002 |
| 10.50 to 10.91 | 0.0156 | 0.0131 | 0.0021 | 0.0002 | 0.0001 | 0.0000 | 0.0001 |
| 10.91 to 11.33 | 0.0024 | 0.0021 | 0.0003 | 0.0000 | 0.0000 | 0.0000 | 0.0000 |
| 11.33 to 11.75 | 0.0132 | 0.0113 | 0.0016 | 0.0002 | 0.0001 | 0.0000 | 0.0001 |
| 12.17 to 12.59 | 0.0156 | 0.0139 | 0.0016 | 0.0001 | 0.0000 | 0.0000 | 0.0000 |

#### Heat capacity and entropy

With x = hν/kT, a mode adds k·x²eˣ/(eˣ − 1)² to the heat capacity, k[x/(eˣ − 1) − ln(1 − e⁻ˣ)] to the entropy, and hν/2 + kT ln(1 − e⁻ˣ) to the free energy. These are averaged over the mesh, and given per atom. The mean square frequency is 30.24 THz², which corresponds to a Debye temperature of (h/k)·√(5⟨ν²⟩/3) = 341 K.

| T (K) | Free energy (meV) | Energy (meV) | Entropy (k) | Cv (k) | Cv (J/(g K)) |
| --- | --- | --- | --- | --- | --- |
| 0 | 29.67 | 29.67 | 0.0000 | 0.0000 | 0.0000 |
| 30 | 29.45 | 30.16 | 0.2734 | 0.5387 | 0.0598 |
| 40 | 29.13 | 30.74 | 0.4667 | 0.8163 | 0.0906 |
| 50 | 28.64 | 31.56 | 0.6769 | 1.0735 | 0.1191 |
| 75 | 26.60 | 34.47 | 1.2171 | 1.5988 | 0.1774 |
| 100 | 23.42 | 38.34 | 1.7314 | 1.9719 | 0.2188 |
| 125 | 19.17 | 42.88 | 2.2010 | 2.2308 | 0.2475 |
| 150 | 13.97 | 47.89 | 2.6246 | 2.4109 | 0.2675 |
| 200 | 1.04 | 58.80 | 3.3516 | 2.6303 | 0.2919 |
| 250 | −14.74 | 70.42 | 3.9527 | 2.7499 | 0.3052 |
| 300 | −32.89 | 82.43 | 4.4608 | 2.8208 | 0.3130 |
| 350 | −53.08 | 94.69 | 4.8992 | 2.8657 | 0.3180 |
| 400 | −75.03 | 107.10 | 5.2840 | 2.8958 | 0.3213 |
| 450 | −98.55 | 119.63 | 5.6264 | 2.9170 | 0.3237 |
| 500 | −123.47 | 132.23 | 5.9345 | 2.9323 | 0.3254 |
| 600 | −176.99 | 157.60 | 6.4711 | 2.9526 | 0.3276 |
| 700 | −234.76 | 183.10 | 6.9273 | 2.9650 | 0.3290 |
| 800 | −296.20 | 208.68 | 7.3237 | 2.9731 | 0.3299 |
| 900 | −360.85 | 234.33 | 7.6743 | 2.9787 | 0.3305 |
| 1000 | −428.36 | 260.02 | 7.9883 | 2.9827 | 0.3310 |

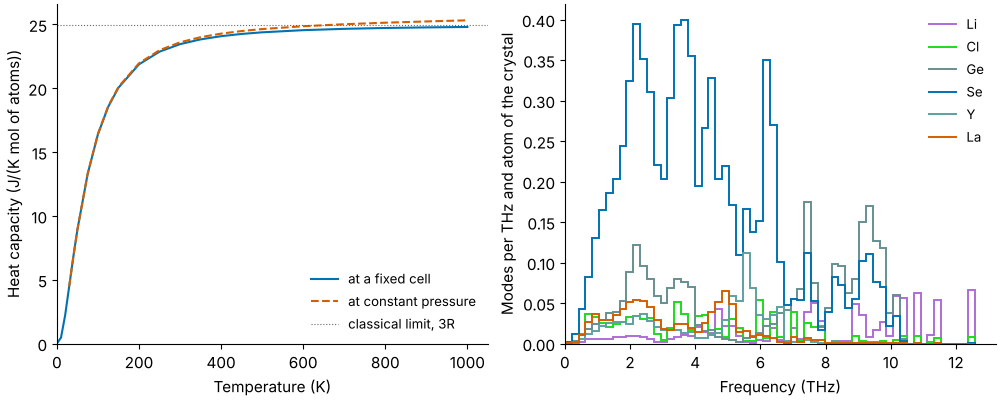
The lattice's heat capacity in S14 (left), and the density of the phonons from which it comes, divided among the elements by their shares of each mode's kinetic energy (right).

#### Stiffness

The cell was strained by ±0.6% in each of the six Voigt directions, with shears as engineering strains, and its atoms were relaxed each time. x, y and z are the Cartesian axes in which the conventional cell's unit vectors are a = (1.000, 0.000, 0.000), b = (0.471, 0.882, 0.000), c = (0.011, −0.004, 1.000). Stresses are in GPa, and positive in tension.

| Strain | xx | yy | zz | yz | xz | xy | Energy (meV/atom) | Largest shift (Å) |
| --- | --- | --- | --- | --- | --- | --- | --- | --- |
| +xx | 0.167 | 0.053 | 0.048 | −0.008 | −0.006 | 0.000 | 0.097 | 0.064 |
| −xx | −0.183 | −0.056 | −0.049 | 0.007 | 0.008 | 0.001 | 0.103 | 0.058 |
| +yy | 0.051 | 0.190 | 0.072 | 0.000 | −0.003 | −0.015 | 0.113 | 0.035 |
| −yy | −0.058 | −0.198 | −0.074 | −0.001 | 0.003 | 0.019 | 0.115 | 0.031 |
| +zz | 0.047 | 0.071 | 0.440 | 0.000 | −0.001 | −0.010 | 0.256 | 0.027 |
| −zz | −0.051 | −0.075 | −0.458 | 0.000 | 0.001 | 0.013 | 0.263 | 0.036 |
| +yz | −0.007 | 0.000 | 0.000 | 0.085 | −0.004 | −0.001 | 0.051 | 0.014 |
| −yz | 0.006 | −0.002 | 0.001 | −0.085 | 0.004 | 0.002 | 0.051 | 0.014 |
| +xz | −0.007 | −0.003 | −0.001 | −0.004 | 0.074 | 0.001 | 0.045 | 0.017 |
| −xz | 0.006 | 0.003 | 0.001 | 0.004 | −0.073 | −0.001 | 0.045 | 0.017 |
| +xy | −0.001 | −0.019 | −0.011 | −0.002 | 0.001 | 0.072 | 0.044 | 0.025 |
| −xy | −0.001 | 0.016 | 0.011 | 0.001 | −0.001 | −0.070 | 0.041 | 0.025 |

Each column of the stiffness is the difference between two such stresses over 0.012. So C₁₁ = (0.167 − (−0.183))/0.012 = 29.2 GPa. Making the matrix symmetric and giving it the relaxed structure's symmetry changes no entry by more than 0.1 GPa.

| C (GPa) | xx | yy | zz | yz | xz | xy |
| --- | --- | --- | --- | --- | --- | --- |
| xx | 29.2 | 9.1 | 8.1 | −1.2 | −1.1 | 0.0 |
| yy | 9.1 | 32.3 | 12.2 | 0.2 | −0.5 | −2.9 |
| zz | 8.1 | 12.2 | 74.9 | 0.0 | −0.2 | −1.9 |
| yz | −1.2 | 0.2 | 0.0 | 14.2 | −0.7 | −0.3 |
| xz | −1.1 | −0.5 | −0.2 | −0.7 | 12.3 | 0.2 |
| xy | 0.0 | −2.9 | −1.9 | −0.3 | 0.2 | 11.8 |

Its least eigenvalue is 11.3 GPa, so it resists every strain. Its inverse is the compliance S, and one over the sum of S's upper left nine entries is the static bulk modulus under even pressure, 18.3 GPa.

#### Grüneisen parameters

The force constants were calculated again in each of the twelve strained cells. A mode with eigenvector e and angular frequency ω then has γᵢ = −⟨e|∂D/∂εᵢ|e⟩/(2ω²) = −∂ln ω/∂εᵢ, where D is the dynamical matrix, and its volume parameter is the mean of γ along x, y and z. The optical modes at Γ are these. Modes within 0.005 THz share their mean. No separate long-range electric term is added to the phonons, so the splitting of longitudinal from transverse optical modes is missing at Γ and rough near it.

| Mode | THz | Mostly | γ xx | γ yy | γ zz | γ volume |
| --- | --- | --- | --- | --- | --- | --- |
| 4 | 0.82 | Cl 45% | −0.36 | −3.53 | −0.81 | −1.57 |
| 5 | 0.90 | Se 50% | 4.22 | 10.79 | −6.75 | 2.75 |
| 6 | 0.94 | Se 59% | −0.53 | −3.63 | 1.50 | −0.88 |
| 7 | 0.98 | Se 62% | 4.01 | −5.39 | −1.14 | −0.84 |
| 8 | 1.03 | Se 34% | 3.94 | −0.91 | 0.55 | 1.19 |
| 9 | 1.11 | Se 52% | 3.51 | −1.71 | −0.13 | 0.56 |
| 10 | 1.17 | Se 63% | 1.42 | −3.70 | 0.07 | −0.74 |
| 11 | 1.21 | Se 65% | −0.21 | −0.48 | −0.72 | −0.47 |
| 12 | 1.23 | Se 54% | 1.91 | −0.28 | 0.10 | 0.58 |
| 13 | 1.32 | Se 47% | 0.87 | 0.35 | −0.05 | 0.39 |
| 14 | 1.36 | Se 62% | −0.15 | −0.43 | 0.65 | 0.02 |
| 15 | 1.39 | Se 66% | 1.72 | −2.60 | 0.86 | −0.01 |
| 16 | 1.45 | Se 67% | 0.03 | 0.03 | 1.66 | 0.57 |
| 17 | 1.48 | Se 67% | 2.87 | −4.95 | 0.41 | −0.56 |
| 18 | 1.54 | Se 62% | 0.62 | 1.15 | 1.09 | 0.95 |
| 19 | 1.63 | Se 59% | 1.06 | 1.53 | 0.86 | 1.15 |
| 20 | 1.69 | Se 59% | 2.02 | 0.30 | 0.76 | 1.03 |
| 21 | 1.75 | Se 65% | 1.11 | 0.54 | 0.00 | 0.55 |
| 22 | 1.76 | Se 63% | 1.71 | −0.17 | 0.31 | 0.62 |
| 23 | 1.81 | Se 62% | 1.12 | −0.64 | 0.56 | 0.35 |
| 24 | 1.85 | Se 62% | 1.10 | 1.29 | 0.60 | 1.00 |
| 25 | 1.89 | Se 71% | 3.67 | −0.48 | 0.57 | 1.25 |
| 26 | 1.94 | Se 43% | 0.85 | 1.00 | 0.77 | 0.87 |
| 27 | 1.96 | Se 64% | 1.11 | 0.85 | −0.06 | 0.63 |
| 28 | 1.98 | Se 52% | 1.15 | 1.17 | 1.02 | 1.12 |
| 29 | 2.04 | Se 60% | 1.84 | 0.73 | 0.39 | 0.99 |
| 30 | 2.08 | Se 65% | 1.31 | 1.40 | 0.39 | 1.04 |
| 31 | 2.10 | Se 61% | 0.96 | 0.98 | 0.81 | 0.92 |
| 32 | 2.13 | Se 68% | 0.72 | 0.31 | −0.09 | 0.31 |
| 33 | 2.16 | Se 65% | 1.05 | −0.04 | 0.81 | 0.61 |
| 34 | 2.19 | Se 60% | 1.50 | 0.80 | 0.55 | 0.95 |
| 35 | 2.21 | Se 60% | 1.25 | 0.31 | 0.05 | 0.54 |
| 36 | 2.22 | Se 51% | 0.47 | 0.84 | 0.88 | 0.73 |
| 37 | 2.24 | Se 59% | 0.65 | 0.45 | 0.29 | 0.47 |
| 38 | 2.26 | Se 62% | 0.53 | 0.86 | 1.36 | 0.92 |
| 39 | 2.28 | Se 69% | 1.16 | 0.25 | 0.39 | 0.60 |
| 40 | 2.30 | Se 69% | 1.46 | 0.88 | 0.71 | 1.02 |
| 41 | 2.34 | Se 62% | 1.01 | 0.32 | 0.59 | 0.64 |
| 42 | 2.37 | Se 57% | 1.34 | −0.49 | 0.36 | 0.40 |
| 43 | 2.39 | Se 63% | 0.95 | 0.55 | 0.86 | 0.79 |
| 44 | 2.41 | Se 53% | 0.52 | 0.27 | 0.98 | 0.59 |
| 45 | 2.42 | Se 67% | 0.76 | 0.61 | 1.05 | 0.81 |
| 46 | 2.45 | Se 65% | 0.70 | 1.29 | 1.20 | 1.06 |
| 47 | 2.48 | Se 61% | 0.89 | 0.80 | 0.95 | 0.88 |
| 48 | 2.49 | Se 52% | 0.69 | −0.08 | 0.91 | 0.51 |
| 49 | 2.53 | Se 63% | 1.53 | 0.04 | 0.74 | 0.77 |
| 50 | 2.54 | Se 69% | 0.86 | 0.93 | 1.11 | 0.97 |
| 51 | 2.55 | Se 48% | 0.97 | 1.00 | 0.82 | 0.93 |
| 52 | 2.62 | Se 62% | 0.94 | −0.01 | 0.39 | 0.44 |
| 53 | 2.65 | Se 64% | 0.79 | 1.03 | 0.41 | 0.74 |
| 54 | 2.66 | Se 73% | 0.94 | 0.31 | 0.04 | 0.43 |
| 55 | 2.70 | Se 55% | 0.78 | −0.14 | 0.84 | 0.49 |
| 56 | 2.73 | Se 50% | 0.29 | 0.55 | 0.48 | 0.44 |
| 57 | 2.81 | Se 70% | 0.41 | 0.29 | 1.36 | 0.69 |
| 58 | 2.91 | Se 74% | 0.54 | 0.27 | 0.06 | 0.29 |
| 59 | 2.93 | Se 71% | 0.55 | 0.31 | 0.30 | 0.39 |
| 60 | 2.96 | Se 76% | 0.51 | 0.03 | 0.93 | 0.49 |
| 61 | 2.97 | Se 77% | 0.51 | 0.03 | 0.93 | 0.49 |
| 62 | 3.01 | Se 69% | 0.36 | 0.58 | 0.23 | 0.39 |
| 63 | 3.05 | Se 74% | 0.15 | −0.11 | −0.06 | 0.00 |
| 64 | 3.11 | Se 77% | 0.62 | 0.39 | 0.37 | 0.46 |
| 65 | 3.18 | Se 77% | −0.05 | −0.08 | 0.38 | 0.08 |
| 66 | 3.21 | Se 62% | 0.05 | 0.12 | 0.88 | 0.35 |
| 67 | 3.25 | Se 73% | 0.25 | 0.24 | 0.57 | 0.35 |
| 68 | 3.29 | Se 61% | 0.52 | 0.12 | 0.74 | 0.46 |
| 69 | 3.30 | Se 65% | 0.28 | 0.05 | 0.62 | 0.32 |
| 70 | 3.35 | Se 61% | 0.66 | −0.05 | 0.53 | 0.38 |
| 71 | 3.38 | Se 78% | −0.05 | −0.10 | −0.15 | −0.10 |
| 72 | 3.41 | Se 63% | 0.27 | 0.09 | 0.52 | 0.29 |
| 73 | 3.42 | Se 66% | 0.22 | 0.21 | 0.68 | 0.37 |
| 74 | 3.44 | Se 71% | 0.20 | 0.13 | 0.99 | 0.44 |
| 75 | 3.47 | Se 60% | 0.55 | 0.22 | 0.73 | 0.50 |
| 76 | 3.50 | Se 66% | 0.37 | −0.01 | 0.76 | 0.37 |
| 77 | 3.53 | Se 67% | 0.36 | −0.01 | 0.65 | 0.33 |
| 78 | 3.56 | Se 61% | 0.39 | 0.12 | 0.62 | 0.38 |
| 79 | 3.59 | Se 76% | 0.45 | 0.36 | 0.64 | 0.48 |
| 80 | 3.63 | Se 61% | 0.25 | 0.22 | 0.73 | 0.40 |
| 81 | 3.65 | Se 68% | 0.42 | 0.27 | 0.48 | 0.39 |
| 82 | 3.67 | Se 62% | 0.20 | −0.07 | 0.42 | 0.19 |
| 83 | 3.70 | Se 75% | 0.37 | 0.34 | 0.38 | 0.36 |
| 84 | 3.73 | Se 80% | −0.01 | 0.25 | 0.89 | 0.37 |
| 85 | 3.75 | Se 67% | 0.26 | 0.02 | 0.88 | 0.39 |
| 86 | 3.78 | Se 73% | 0.22 | 0.08 | 0.63 | 0.31 |
| 87 | 3.81 | Se 87% | 0.31 | 0.41 | 0.99 | 0.57 |
| 88 | 3.86 | Se 81% | 0.22 | 0.24 | 0.70 | 0.39 |
| 89 | 3.92 | Se 72% | 0.33 | −0.03 | 0.54 | 0.28 |
| 90 | 3.92 | Se 68% | 0.76 | −0.06 | 0.42 | 0.37 |
| 91 | 3.95 | Se 65% | 0.30 | 0.12 | 0.52 | 0.32 |
| 92 | 4.03 | Cl 41% | 2.46 | 0.09 | 0.53 | 1.03 |
| 93 | 4.07 | Se 79% | 0.34 | 0.36 | 0.81 | 0.50 |
| 94 | 4.16 | Se 88% | 0.18 | 0.31 | 0.75 | 0.41 |
| 95 | 4.19 | Se 89% | 0.45 | 0.31 | 0.84 | 0.54 |
| 96 | 4.22 | Se 70% | 0.12 | 0.42 | 0.98 | 0.51 |
| 97 | 4.23 | Se 83% | 0.30 | 0.34 | 0.96 | 0.54 |
| 98 | 4.28 | Se 50% | 0.71 | 0.46 | 0.84 | 0.67 |
| 99 | 4.34 | Se 75% | 0.27 | 0.42 | 0.89 | 0.53 |
| 100 | 4.39 | Se 78% | 0.10 | 0.38 | 1.00 | 0.50 |
| 101 | 4.40 | Se 79% | 0.13 | 0.19 | 1.00 | 0.44 |
| 102 | 4.47 | Se 82% | 0.10 | 0.42 | 0.81 | 0.44 |
| 103 | 4.55 | Se 83% | 0.14 | 0.26 | 0.82 | 0.41 |
| 104 | 4.57 | Se 80% | 0.09 | 0.36 | 0.78 | 0.41 |
| 105 | 4.60 | Se 80% | 0.38 | 0.45 | 1.06 | 0.63 |
| 106 | 4.63 | Se 73% | 0.52 | 0.37 | 0.99 | 0.63 |
| 107 | 4.65 | Se 70% | 0.20 | 0.26 | 1.10 | 0.52 |
| 108 | 4.69 | Se 78% | 0.43 | 0.25 | 1.10 | 0.59 |
| 109 | 4.72 | Li 34% | 1.53 | −0.57 | 0.45 | 0.47 |
| 110 | 4.77 | Se 67% | 0.71 | −0.01 | 1.06 | 0.59 |
| 111 | 4.84 | Se 64% | 0.85 | −0.16 | 0.97 | 0.55 |
| 112 | 4.87 | Se 64% | 0.06 | 0.09 | 1.39 | 0.51 |
| 113 | 4.91 | Se 51% | 0.11 | 0.11 | 0.93 | 0.39 |
| 114 | 4.96 | Se 62% | 0.00 | 0.07 | 0.99 | 0.35 |
| 115 | 4.99 | Se 57% | 0.27 | 0.04 | 0.97 | 0.42 |
| 116 | 5.08 | Se 55% | 0.35 | 0.05 | 1.02 | 0.47 |
| 117 | 5.10 | Se 52% | 0.25 | 0.62 | 1.04 | 0.64 |
| 118 | 5.12 | Se 44% | 0.24 | 0.31 | 0.92 | 0.49 |
| 119 | 5.18 | Se 60% | 0.54 | 0.55 | 1.10 | 0.73 |
| 120 | 5.21 | Se 52% | 0.34 | 0.34 | 0.96 | 0.55 |
| 121 | 5.25 | Se 35% | 0.51 | 0.90 | 0.92 | 0.78 |
| 122 | 5.39 | Se 58% | 0.17 | −0.14 | 1.09 | 0.37 |
| 123 | 5.46 | Se 54% | 0.08 | 0.13 | 1.17 | 0.46 |
| 124 | 5.49 | Se 53% | 0.19 | 0.39 | 1.05 | 0.54 |
| 125 | 5.56 | Se 60% | 0.16 | 0.34 | 1.03 | 0.51 |
| 126 | 5.65 | Se 58% | 0.03 | 0.30 | 1.68 | 0.67 |
| 127 | 5.72 | Se 59% | 0.21 | 0.21 | 1.31 | 0.58 |
| 128 | 5.77 | Se 55% | 0.13 | 0.31 | 1.42 | 0.62 |
| 129 | 5.78 | Se 56% | 0.07 | 0.33 | 1.46 | 0.62 |
| 130 | 5.90 | Cl 32% | 0.29 | 0.68 | 0.87 | 0.62 |
| 131 | 5.99 | Se 67% | 0.10 | 0.20 | 1.48 | 0.59 |
| 132 | 6.03 | Cl 43% | 0.40 | 0.80 | 0.78 | 0.66 |
| 133 | 6.06 | Se 71% | 0.12 | 0.26 | 1.38 | 0.59 |
| 134 | 6.12 | Se 90% | 0.20 | 0.32 | 1.18 | 0.57 |
| 135 | 6.14 | Se 83% | 0.17 | 0.30 | 1.27 | 0.58 |
| 136 | 6.15 | Se 88% | 0.16 | 0.30 | 1.17 | 0.54 |
| 137 | 6.21 | Se 77% | 0.10 | 0.32 | 1.45 | 0.62 |
| 138 | 6.24 | Se 83% | 0.20 | 0.29 | 1.13 | 0.54 |
| 139 | 6.28 | Se 90% | 0.08 | 0.45 | 1.53 | 0.68 |
| 140 | 6.35 | Se 64% | −0.05 | 0.43 | 2.02 | 0.80 |
| 141 | 6.38 | Se 72% | 0.38 | 0.55 | 0.65 | 0.53 |
| 142 | 6.39 | Se 53% | 0.35 | 0.67 | 0.76 | 0.60 |
| 143 | 6.42 | Se 89% | 0.29 | 0.36 | 0.84 | 0.50 |
| 144 | 6.49 | Se 61% | 0.08 | 0.07 | 2.05 | 0.73 |
| 145 | 6.51 | Se 68% | 0.16 | 0.38 | 0.90 | 0.48 |
| 146 | 6.54 | Se 60% | 0.27 | 0.57 | 0.85 | 0.56 |
| 147 | 6.71 | Se 45% | 0.10 | 0.18 | 1.74 | 0.67 |
| 148 | 6.75 | Se 46% | 0.08 | 0.22 | 1.70 | 0.67 |
| 149 | 7.01 | Cl 53% | 0.62 | 0.85 | 0.63 | 0.70 |
| 150 | 7.10 | Ge 51% | −0.08 | 0.26 | 1.90 | 0.69 |
| 151 | 7.15 | Ge 52% | −0.03 | 0.15 | 1.93 | 0.68 |
| 152 | 7.26 | Ge 47% | 0.29 | 0.23 | 1.95 | 0.82 |
| 153 | 7.34 | Ge 53% | 0.07 | 0.10 | 2.00 | 0.73 |
| 154 | 7.40 | Ge 53% | 0.09 | 0.16 | 1.67 | 0.64 |
| 155 | 7.44 | Li 44% | 1.17 | 0.34 | 1.42 | 0.98 |
| 156 | 7.51 | Ge 58% | 0.03 | 0.20 | 1.81 | 0.68 |
| 157 | 7.53 | Ge 59% | 0.19 | 0.20 | 1.74 | 0.71 |
| 158 | 7.60 | Cl 42% | 0.07 | 0.33 | 0.96 | 0.45 |
| 159 | 7.67 | Li 58% | 0.57 | 0.01 | 2.07 | 0.88 |
| 160 | 7.78 | Ge 51% | 0.02 | 0.18 | 1.60 | 0.60 |
| 161 | 7.89 | Ge 30% | 0.48 | 0.22 | 1.20 | 0.63 |
| 162 | 8.02 | Ge 51% | 0.47 | 0.37 | 1.02 | 0.62 |
| 163 | 8.17 | Ge 53% | 0.44 | 0.46 | 0.96 | 0.62 |
| 164 | 8.38 | Ge 51% | 0.25 | 0.55 | 0.98 | 0.59 |
| 165 | 8.47 | Ge 53% | 0.32 | 0.26 | 0.88 | 0.48 |
| 166 | 8.55 | Ge 55% | 0.43 | 0.25 | 0.92 | 0.53 |
| 167 | 8.60 | Ge 56% | 0.32 | 0.40 | 0.72 | 0.48 |
| 168 | 8.62 | Ge 56% | 0.23 | 0.49 | 0.75 | 0.49 |
| 169 | 8.68 | Ge 55% | 0.48 | 0.25 | 0.70 | 0.47 |
| 170 | 8.78 | Ge 58% | 0.27 | 0.59 | 0.60 | 0.49 |
| 171 | 8.97 | Li 71% | 0.12 | 1.05 | 0.60 | 0.59 |
| 172 | 9.04 | Ge 57% | 0.02 | 0.39 | 0.40 | 0.27 |
| 173 | 9.13 | Ge 59% | 0.36 | 0.15 | 0.57 | 0.36 |
| 174 | 9.16 | Ge 60% | 0.19 | 0.46 | 0.35 | 0.33 |
| 175 | 9.20 | Ge 47% | 0.21 | 0.21 | 0.61 | 0.34 |
| 176 | 9.24 | Ge 49% | 0.24 | 0.21 | 0.52 | 0.32 |
| 177 | 9.25 | Ge 57% | 0.34 | 0.41 | 0.31 | 0.35 |
| 178 | 9.31 | Ge 59% | 0.43 | 0.48 | 0.09 | 0.33 |
| 179 | 9.37 | Ge 60% | 0.31 | 0.41 | 0.30 | 0.34 |
| 180 | 9.49 | Ge 51% | 0.43 | 0.72 | 0.19 | 0.45 |
| 181 | 9.51 | Ge 56% | 0.39 | 0.64 | 0.31 | 0.45 |
| 182 | 9.59 | Ge 61% | 0.60 | 0.54 | −0.08 | 0.36 |
| 183 | 9.71 | Ge 62% | 0.55 | 0.43 | −0.03 | 0.32 |
| 184 | 9.75 | Ge 49% | 0.14 | 0.49 | 0.61 | 0.41 |
| 185 | 9.83 | Ge 46% | 0.16 | 0.75 | 0.63 | 0.51 |
| 186 | 10.02 | Ge 58% | 0.28 | 0.30 | 0.44 | 0.34 |
| 187 | 10.10 | Ge 49% | 0.32 | 0.50 | 0.28 | 0.37 |
| 188 | 10.22 | Li 54% | 0.28 | 0.65 | 0.95 | 0.63 |
| 189 | 10.36 | Li 79% | 0.53 | 1.20 | 0.54 | 0.75 |
| 190 | 10.79 | Li 85% | −0.38 | 0.51 | 0.13 | 0.09 |
| 191 | 11.31 | Li 87% | −0.98 | 0.08 | 0.04 | −0.28 |
| 192 | 12.53 | Li 89% | −1.07 | −0.15 | −0.10 | −0.44 |

Over the whole mesh, with the branches numbered by frequency at each wave vector:

| Branch | Range (THz) | Mean γ | Its standard deviation | Heat capacity at 300 K (k) | Mostly |
| --- | --- | --- | --- | --- | --- |
| 1 | 0.14 to 0.66 | −0.27 | 1.04 | 0.999 | Se 50% |
| 2 | 0.16 to 0.78 | −0.14 | 1.09 | 0.999 | Se 53% |
| 3 | 0.27 to 0.83 | −0.17 | 0.98 | 0.999 | Se 46% |
| 4 | 0.69 to 0.89 | −0.73 | 0.89 | 0.999 | Se 44% |
| 5 | 0.81 to 0.96 | 0.07 | 0.80 | 0.998 | Se 48% |
| 6 | 0.86 to 1.03 | 0.27 | 0.60 | 0.998 | Se 54% |
| 7 | 0.93 to 1.10 | 0.04 | 0.74 | 0.998 | Se 59% |
| 8 | 1.00 to 1.14 | 0.13 | 0.80 | 0.998 | Se 58% |
| 9 | 1.07 to 1.18 | 0.00 | 0.75 | 0.997 | Se 59% |
| 10 | 1.13 to 1.24 | −0.06 | 0.60 | 0.997 | Se 60% |
| 11 | 1.19 to 1.31 | 0.27 | 0.45 | 0.997 | Se 60% |
| 12 | 1.23 to 1.35 | 0.31 | 0.49 | 0.996 | Se 60% |
| 13 | 1.29 to 1.40 | 0.35 | 0.51 | 0.996 | Se 61% |
| 14 | 1.35 to 1.45 | 0.55 | 0.39 | 0.996 | Se 61% |
| 15 | 1.38 to 1.52 | 0.48 | 0.29 | 0.996 | Se 61% |
| 16 | 1.44 to 1.56 | 0.49 | 0.30 | 0.995 | Se 60% |
| 17 | 1.47 to 1.60 | 0.44 | 0.31 | 0.995 | Se 61% |
| 18 | 1.51 to 1.64 | 0.56 | 0.31 | 0.995 | Se 60% |
| 19 | 1.57 to 1.68 | 0.70 | 0.27 | 0.994 | Se 60% |
| 20 | 1.60 to 1.72 | 0.76 | 0.23 | 0.994 | Se 60% |
| 21 | 1.68 to 1.77 | 0.75 | 0.26 | 0.994 | Se 61% |
| 22 | 1.73 to 1.81 | 0.75 | 0.20 | 0.993 | Se 62% |
| 23 | 1.76 to 1.85 | 0.88 | 0.24 | 0.993 | Se 60% |
| 24 | 1.80 to 1.88 | 0.86 | 0.26 | 0.993 | Se 61% |
| 25 | 1.84 to 1.91 | 0.96 | 0.21 | 0.993 | Se 59% |
| 26 | 1.87 to 1.94 | 0.91 | 0.16 | 0.992 | Se 60% |
| 27 | 1.91 to 1.99 | 0.94 | 0.18 | 0.992 | Se 62% |
| 28 | 1.93 to 2.01 | 0.86 | 0.19 | 0.992 | Se 62% |
| 29 | 1.96 to 2.04 | 0.85 | 0.15 | 0.992 | Se 62% |
| 30 | 2.00 to 2.08 | 0.75 | 0.17 | 0.991 | Se 62% |
| 31 | 2.03 to 2.10 | 0.74 | 0.17 | 0.991 | Se 61% |
| 32 | 2.04 to 2.13 | 0.76 | 0.12 | 0.991 | Se 61% |
| 33 | 2.08 to 2.16 | 0.76 | 0.12 | 0.991 | Se 60% |
| 34 | 2.11 to 2.19 | 0.79 | 0.14 | 0.990 | Se 60% |
| 35 | 2.13 to 2.21 | 0.73 | 0.16 | 0.990 | Se 61% |
| 36 | 2.16 to 2.23 | 0.71 | 0.13 | 0.990 | Se 60% |
| 37 | 2.18 to 2.25 | 0.72 | 0.14 | 0.990 | Se 61% |
| 38 | 2.20 to 2.27 | 0.69 | 0.12 | 0.989 | Se 61% |
| 39 | 2.22 to 2.29 | 0.67 | 0.14 | 0.989 | Se 61% |
| 40 | 2.25 to 2.31 | 0.69 | 0.14 | 0.989 | Se 62% |
| 41 | 2.28 to 2.34 | 0.70 | 0.14 | 0.989 | Se 62% |
| 42 | 2.29 to 2.37 | 0.66 | 0.15 | 0.989 | Se 61% |
| 43 | 2.32 to 2.39 | 0.63 | 0.14 | 0.988 | Se 61% |
| 44 | 2.34 to 2.41 | 0.66 | 0.12 | 0.988 | Se 60% |
| 45 | 2.36 to 2.43 | 0.68 | 0.15 | 0.988 | Se 61% |
| 46 | 2.39 to 2.46 | 0.68 | 0.16 | 0.988 | Se 61% |
| 47 | 2.42 to 2.49 | 0.69 | 0.12 | 0.987 | Se 62% |
| 48 | 2.46 to 2.54 | 0.66 | 0.13 | 0.987 | Se 61% |
| 49 | 2.49 to 2.56 | 0.62 | 0.12 | 0.987 | Se 64% |
| 50 | 2.52 to 2.58 | 0.58 | 0.13 | 0.986 | Se 63% |
| 51 | 2.54 to 2.61 | 0.59 | 0.15 | 0.986 | Se 63% |
| 52 | 2.58 to 2.64 | 0.55 | 0.12 | 0.986 | Se 65% |
| 53 | 2.61 to 2.68 | 0.54 | 0.10 | 0.985 | Se 63% |
| 54 | 2.65 to 2.71 | 0.49 | 0.10 | 0.985 | Se 61% |
| 55 | 2.68 to 2.76 | 0.51 | 0.11 | 0.985 | Se 59% |
| 56 | 2.70 to 2.78 | 0.47 | 0.08 | 0.984 | Se 60% |
| 57 | 2.75 to 2.82 | 0.48 | 0.11 | 0.984 | Se 63% |
| 58 | 2.78 to 2.88 | 0.38 | 0.10 | 0.983 | Se 67% |
| 59 | 2.81 to 2.93 | 0.40 | 0.10 | 0.983 | Se 67% |
| 60 | 2.84 to 3.00 | 0.41 | 0.07 | 0.982 | Se 66% |
| 61 | 2.89 to 3.03 | 0.52 | 0.11 | 0.981 | Se 65% |
| 62 | 2.96 to 3.07 | 0.42 | 0.07 | 0.981 | Se 66% |
| 63 | 3.01 to 3.13 | 0.34 | 0.15 | 0.980 | Se 73% |
| 64 | 3.11 to 3.19 | 0.40 | 0.13 | 0.979 | Se 72% |
| 65 | 3.15 to 3.22 | 0.37 | 0.09 | 0.979 | Se 73% |
| 66 | 3.18 to 3.26 | 0.33 | 0.08 | 0.978 | Se 71% |
| 67 | 3.21 to 3.30 | 0.39 | 0.10 | 0.978 | Se 71% |
| 68 | 3.24 to 3.33 | 0.31 | 0.08 | 0.977 | Se 70% |
| 69 | 3.28 to 3.35 | 0.30 | 0.10 | 0.977 | Se 67% |
| 70 | 3.33 to 3.38 | 0.30 | 0.11 | 0.976 | Se 67% |
| 71 | 3.36 to 3.41 | 0.35 | 0.12 | 0.976 | Se 67% |
| 72 | 3.38 to 3.44 | 0.36 | 0.10 | 0.976 | Se 67% |
| 73 | 3.39 to 3.46 | 0.30 | 0.12 | 0.975 | Se 71% |
| 74 | 3.42 to 3.50 | 0.34 | 0.11 | 0.975 | Se 68% |
| 75 | 3.45 to 3.52 | 0.30 | 0.10 | 0.974 | Se 69% |
| 76 | 3.48 to 3.55 | 0.28 | 0.09 | 0.974 | Se 70% |
| 77 | 3.51 to 3.58 | 0.32 | 0.09 | 0.974 | Se 71% |
| 78 | 3.55 to 3.61 | 0.29 | 0.08 | 0.973 | Se 70% |
| 79 | 3.58 to 3.63 | 0.32 | 0.07 | 0.973 | Se 67% |
| 80 | 3.61 to 3.65 | 0.33 | 0.07 | 0.972 | Se 69% |
| 81 | 3.64 to 3.68 | 0.34 | 0.07 | 0.972 | Se 72% |
| 82 | 3.65 to 3.71 | 0.35 | 0.06 | 0.972 | Se 72% |
| 83 | 3.69 to 3.74 | 0.35 | 0.06 | 0.971 | Se 75% |
| 84 | 3.72 to 3.76 | 0.37 | 0.06 | 0.971 | Se 73% |
| 85 | 3.75 to 3.82 | 0.38 | 0.06 | 0.970 | Se 73% |
| 86 | 3.77 to 3.86 | 0.35 | 0.06 | 0.970 | Se 74% |
| 87 | 3.81 to 3.88 | 0.34 | 0.07 | 0.969 | Se 74% |
| 88 | 3.83 to 3.91 | 0.34 | 0.05 | 0.969 | Se 74% |
| 89 | 3.86 to 3.95 | 0.33 | 0.06 | 0.968 | Se 73% |
| 90 | 3.88 to 3.98 | 0.33 | 0.07 | 0.968 | Se 74% |
| 91 | 3.91 to 4.02 | 0.39 | 0.09 | 0.967 | Se 72% |
| 92 | 3.92 to 4.06 | 0.49 | 0.19 | 0.967 | Se 65% |
| 93 | 3.97 to 4.12 | 0.54 | 0.15 | 0.966 | Se 65% |
| 94 | 4.01 to 4.16 | 0.53 | 0.12 | 0.965 | Se 69% |
| 95 | 4.07 to 4.20 | 0.56 | 0.14 | 0.964 | Se 67% |
| 96 | 4.17 to 4.27 | 0.58 | 0.08 | 0.963 | Se 71% |
| 97 | 4.22 to 4.29 | 0.55 | 0.07 | 0.962 | Se 68% |
| 98 | 4.25 to 4.34 | 0.52 | 0.12 | 0.962 | Se 71% |
| 99 | 4.32 to 4.42 | 0.51 | 0.07 | 0.961 | Se 76% |
| 100 | 4.35 to 4.44 | 0.48 | 0.07 | 0.960 | Se 78% |
| 101 | 4.39 to 4.47 | 0.52 | 0.05 | 0.959 | Se 80% |
| 102 | 4.40 to 4.50 | 0.50 | 0.04 | 0.959 | Se 79% |
| 103 | 4.44 to 4.56 | 0.51 | 0.05 | 0.958 | Se 80% |
| 104 | 4.51 to 4.60 | 0.46 | 0.08 | 0.957 | Se 77% |
| 105 | 4.54 to 4.62 | 0.47 | 0.09 | 0.956 | Se 78% |
| 106 | 4.58 to 4.65 | 0.55 | 0.08 | 0.956 | Se 74% |
| 107 | 4.61 to 4.71 | 0.51 | 0.07 | 0.955 | Se 71% |
| 108 | 4.67 to 4.75 | 0.46 | 0.07 | 0.954 | Se 62% |
| 109 | 4.73 to 4.79 | 0.48 | 0.04 | 0.953 | Se 49% |
| 110 | 4.76 to 4.84 | 0.50 | 0.07 | 0.952 | Se 54% |
| 111 | 4.80 to 4.88 | 0.46 | 0.07 | 0.951 | Se 64% |
| 112 | 4.83 to 4.92 | 0.50 | 0.07 | 0.951 | Se 67% |
| 113 | 4.88 to 4.97 | 0.44 | 0.09 | 0.950 | Se 64% |
| 114 | 4.93 to 5.00 | 0.47 | 0.08 | 0.949 | Se 61% |
| 115 | 4.97 to 5.06 | 0.38 | 0.07 | 0.948 | Se 58% |
| 116 | 5.01 to 5.11 | 0.43 | 0.07 | 0.947 | Se 56% |
| 117 | 5.09 to 5.14 | 0.55 | 0.08 | 0.946 | Se 54% |
| 118 | 5.11 to 5.18 | 0.54 | 0.06 | 0.945 | Se 56% |
| 119 | 5.16 to 5.24 | 0.67 | 0.09 | 0.944 | Se 46% |
| 120 | 5.22 to 5.28 | 0.73 | 0.11 | 0.943 | Se 32% |
| 121 | 5.25 to 5.32 | 0.51 | 0.10 | 0.942 | Se 59% |
| 122 | 5.39 to 5.44 | 0.45 | 0.06 | 0.940 | Se 58% |
| 123 | 5.42 to 5.50 | 0.48 | 0.04 | 0.939 | Se 52% |
| 124 | 5.48 to 5.56 | 0.49 | 0.03 | 0.938 | Se 52% |
| 125 | 5.53 to 5.62 | 0.53 | 0.02 | 0.936 | Se 57% |
| 126 | 5.61 to 5.67 | 0.60 | 0.04 | 0.935 | Se 55% |
| 127 | 5.64 to 5.76 | 0.57 | 0.04 | 0.934 | Se 58% |
| 128 | 5.74 to 5.80 | 0.68 | 0.03 | 0.932 | Se 60% |
| 129 | 5.79 to 5.83 | 0.68 | 0.03 | 0.931 | Se 60% |
| 130 | 5.86 to 5.98 | 0.65 | 0.03 | 0.929 | Se 50% |
| 131 | 5.97 to 6.02 | 0.69 | 0.05 | 0.927 | Se 45% |
| 132 | 5.98 to 6.05 | 0.70 | 0.05 | 0.926 | Se 52% |
| 133 | 6.05 to 6.09 | 0.67 | 0.03 | 0.925 | Se 82% |
| 134 | 6.09 to 6.15 | 0.60 | 0.04 | 0.924 | Se 82% |
| 135 | 6.14 to 6.19 | 0.58 | 0.04 | 0.923 | Se 87% |
| 136 | 6.15 to 6.21 | 0.57 | 0.03 | 0.922 | Se 83% |
| 137 | 6.20 to 6.24 | 0.54 | 0.03 | 0.921 | Se 81% |
| 138 | 6.24 to 6.27 | 0.54 | 0.03 | 0.921 | Se 83% |
| 139 | 6.27 to 6.33 | 0.51 | 0.07 | 0.920 | Se 82% |
| 140 | 6.32 to 6.36 | 0.57 | 0.09 | 0.918 | Se 75% |
| 141 | 6.35 to 6.40 | 0.51 | 0.05 | 0.918 | Se 72% |
| 142 | 6.38 to 6.43 | 0.49 | 0.06 | 0.917 | Se 73% |
| 143 | 6.41 to 6.48 | 0.59 | 0.05 | 0.916 | Se 55% |
| 144 | 6.47 to 6.52 | 0.50 | 0.05 | 0.915 | Se 62% |
| 145 | 6.50 to 6.62 | 0.65 | 0.05 | 0.913 | Se 55% |
| 146 | 6.52 to 6.71 | 0.63 | 0.07 | 0.911 | Se 52% |
| 147 | 6.66 to 6.83 | 0.62 | 0.07 | 0.909 | Se 45% |
| 148 | 6.75 to 6.94 | 0.76 | 0.02 | 0.906 | Se 48% |
| 149 | 6.94 to 7.04 | 0.71 | 0.02 | 0.902 | Cl 31% |
| 150 | 6.99 to 7.11 | 0.71 | 0.02 | 0.900 | Ge 35% |
| 151 | 7.08 to 7.29 | 0.70 | 0.03 | 0.898 | Ge 44% |
| 152 | 7.21 to 7.36 | 0.73 | 0.04 | 0.894 | Ge 51% |
| 153 | 7.33 to 7.42 | 0.70 | 0.07 | 0.892 | Ge 54% |
| 154 | 7.36 to 7.46 | 0.71 | 0.07 | 0.891 | Ge 46% |
| 155 | 7.43 to 7.49 | 0.76 | 0.09 | 0.890 | Ge 41% |
| 156 | 7.46 to 7.52 | 0.68 | 0.04 | 0.889 | Ge 54% |
| 157 | 7.49 to 7.58 | 0.71 | 0.06 | 0.888 | Ge 47% |
| 158 | 7.55 to 7.63 | 0.71 | 0.10 | 0.886 | Ge 36% |
| 159 | 7.61 to 7.73 | 0.72 | 0.07 | 0.883 | Ge 35% |
| 160 | 7.71 to 7.86 | 0.72 | 0.06 | 0.881 | Ge 37% |
| 161 | 7.81 to 7.94 | 0.61 | 0.06 | 0.878 | Li 29% |
| 162 | 8.02 to 8.08 | 0.61 | 0.02 | 0.873 | Ge 51% |
| 163 | 8.17 to 8.25 | 0.62 | 0.02 | 0.868 | Ge 52% |
| 164 | 8.25 to 8.38 | 0.57 | 0.02 | 0.865 | Ge 53% |
| 165 | 8.32 to 8.44 | 0.54 | 0.03 | 0.863 | Ge 53% |
| 166 | 8.41 to 8.58 | 0.54 | 0.03 | 0.859 | Ge 53% |
| 167 | 8.49 to 8.60 | 0.51 | 0.02 | 0.858 | Ge 56% |
| 168 | 8.61 to 8.88 | 0.45 | 0.02 | 0.852 | Ge 56% |
| 169 | 8.70 to 8.92 | 0.45 | 0.03 | 0.850 | Ge 55% |
| 170 | 8.79 to 8.98 | 0.45 | 0.03 | 0.847 | Ge 48% |
| 171 | 8.96 to 9.01 | 0.48 | 0.07 | 0.844 | Li 44% |
| 172 | 9.01 to 9.07 | 0.35 | 0.07 | 0.842 | Ge 47% |
| 173 | 9.04 to 9.15 | 0.36 | 0.03 | 0.840 | Ge 53% |
| 174 | 9.12 to 9.21 | 0.38 | 0.03 | 0.838 | Ge 51% |
| 175 | 9.17 to 9.25 | 0.35 | 0.03 | 0.837 | Ge 53% |
| 176 | 9.20 to 9.29 | 0.34 | 0.02 | 0.836 | Ge 57% |
| 177 | 9.25 to 9.34 | 0.36 | 0.03 | 0.834 | Ge 58% |
| 178 | 9.30 to 9.38 | 0.32 | 0.03 | 0.833 | Ge 59% |
| 179 | 9.36 to 9.45 | 0.36 | 0.04 | 0.831 | Ge 58% |
| 180 | 9.46 to 9.55 | 0.38 | 0.03 | 0.828 | Ge 56% |
| 181 | 9.51 to 9.57 | 0.37 | 0.05 | 0.826 | Ge 58% |
| 182 | 9.58 to 9.61 | 0.41 | 0.04 | 0.825 | Ge 56% |
| 183 | 9.68 to 9.75 | 0.35 | 0.04 | 0.821 | Ge 59% |
| 184 | 9.72 to 9.81 | 0.40 | 0.07 | 0.820 | Ge 56% |
| 185 | 9.78 to 9.88 | 0.49 | 0.08 | 0.817 | Ge 47% |
| 186 | 9.94 to 10.11 | 0.33 | 0.05 | 0.811 | Ge 54% |
| 187 | 10.07 to 10.17 | 0.39 | 0.05 | 0.808 | Ge 50% |
| 188 | 10.20 to 10.28 | 0.48 | 0.08 | 0.804 | Li 57% |
| 189 | 10.37 to 10.49 | 0.81 | 0.05 | 0.797 | Li 76% |
| 190 | 10.79 to 10.88 | 0.13 | 0.03 | 0.783 | Li 84% |
| 191 | 11.31 to 11.44 | −0.29 | 0.01 | 0.765 | Li 86% |
| 192 | 12.52 to 12.59 | −0.44 | 0.02 | 0.722 | Li 89% |

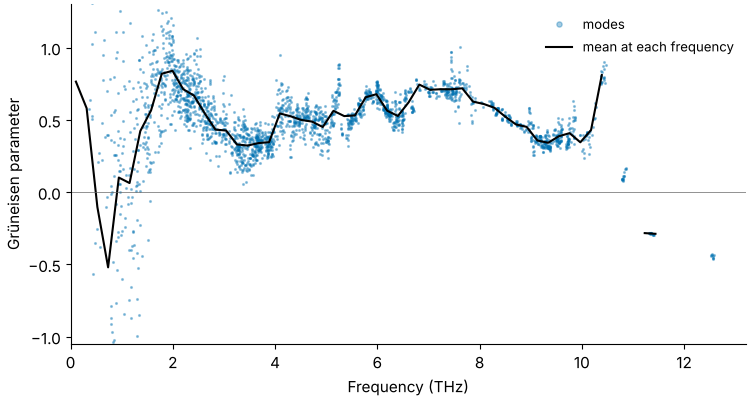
The volume Grüneisen parameters of 2,500 modes of S14 picked at random from the mesh, of which 27 lie outside the plot. A positive one softens as the crystal swells. Modes with a negative one hold 4.1% of the heat capacity at 300 K.

#### Expansion to first order

Warming at a fixed cell builds up a thermal pressure, positive in compression, whose slope with temperature is Σ c·γᵢ/V over the modes, where c is a mode's heat capacity. Letting the cell yield turns that into α = S·Σ c·γ/V. At 300 K, Cv = 2.8208 k per atom and V = 30.474 Å³ per atom, so Cv/V = 1.2780 MPa/K.

| Direction | γ, weighted by heat capacity | Thermal pressure's slope (MPa/K) | α (10⁻⁶/K) |
| --- | --- | --- | --- |
| xx | 0.537 | 0.686 | 21.64 |
| yy | 0.159 | 0.203 | −4.24 |
| zz | 0.780 | 0.997 | 11.67 |
| yz | 0.040 | 0.051 | 5.27 |
| xz | −0.065 | −0.083 | −4.46 |
| xy | −0.005 | −0.007 | 0.50 |

The first three add up to a volume coefficient of 29.1×10⁻⁶/K, and the shears are engineering strains. The tensor's principal values are −4.7, 11.6, 22.1×10⁻⁶/K. Zero-point motion alone swells the static cell by 0.32% in volume. The heat capacity at constant pressure adds T·V·α·C·α, which is 0.0174 k per atom at 300 K.

| T (K) | γ = αBV/Cv | α along a (10⁻⁶/K) | along b | along c | α volume | Volume over the static one (%) | Cp (J/(K mol of atoms)) |
| --- | --- | --- | --- | --- | --- | --- | --- |
| 30 | 0.449 | 10.74 | −4.33 | 1.08 | 5.99 | 0.328 | 4.481 |
| 40 | 0.462 | 13.52 | −3.68 | 2.06 | 9.33 | 0.336 | 6.792 |
| 50 | 0.458 | 15.44 | −2.98 | 3.12 | 12.17 | 0.347 | 8.933 |
| 75 | 0.444 | 18.20 | −1.58 | 5.62 | 17.57 | 0.384 | 13.310 |
| 100 | 0.435 | 19.57 | −0.59 | 7.51 | 21.22 | 0.433 | 16.425 |
| 125 | 0.429 | 20.33 | 0.11 | 8.80 | 23.69 | 0.490 | 18.591 |
| 150 | 0.425 | 20.79 | 0.60 | 9.68 | 25.37 | 0.551 | 20.103 |
| 200 | 0.421 | 21.28 | 1.20 | 10.72 | 27.37 | 0.683 | 21.958 |
| 250 | 0.418 | 21.51 | 1.52 | 11.27 | 28.44 | 0.823 | 22.981 |
| 300 | 0.417 | 21.64 | 1.72 | 11.59 | 29.06 | 0.967 | 23.598 |
| 350 | 0.416 | 21.72 | 1.84 | 11.80 | 29.46 | 1.113 | 23.999 |
| 400 | 0.415 | 21.77 | 1.92 | 11.93 | 29.72 | 1.261 | 24.277 |
| 450 | 0.414 | 21.80 | 1.98 | 12.02 | 29.90 | 1.411 | 24.480 |
| 500 | 0.414 | 21.83 | 2.02 | 12.09 | 30.04 | 1.560 | 24.634 |
| 600 | 0.414 | 21.86 | 2.07 | 12.18 | 30.21 | 1.862 | 24.857 |
| 700 | 0.413 | 21.88 | 2.10 | 12.24 | 30.32 | 2.164 | 25.013 |
| 800 | 0.413 | 21.89 | 2.13 | 12.27 | 30.39 | 2.468 | 25.134 |
| 900 | 0.413 | 21.90 | 2.14 | 12.30 | 30.44 | 2.772 | 25.233 |
| 1000 | 0.413 | 21.90 | 2.15 | 12.31 | 30.47 | 3.077 | 25.319 |

Under 30 K the mesh is too coarse for the few modes that count.

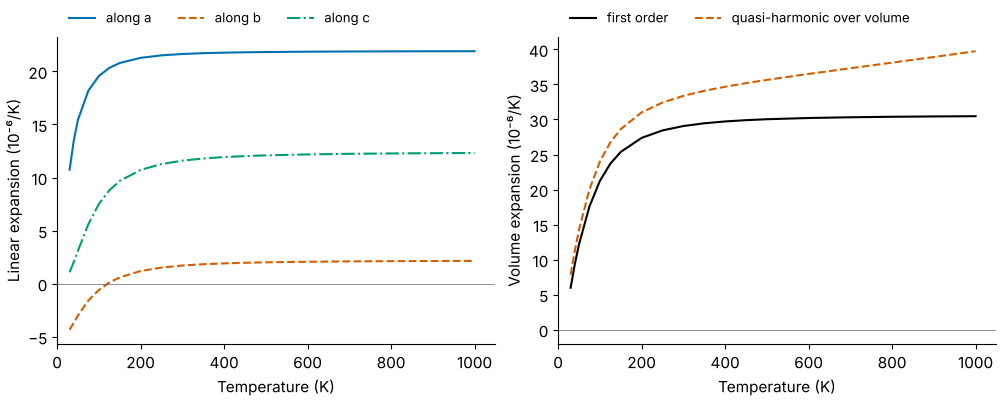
The coefficients of thermal expansion of S14, along the conventional cell's axes to first order (left) and of its volume (right). The quasi-harmonic curve ends where its least free energy leaves the volumes in the fit, or at 1,000 K.

#### The quasi-harmonic approximation over volume

At each of these volumes the cell's shape and the atoms were relaxed in the static potential, and the phonons were calculated again. Energies are in meV per atom, the static one being measured from the static minimum.

| Change (%) | Volume (Å³/atom) | Static energy | Static pressure (GPa) | Lowest mode (THz) | Mean (THz) | Phonons' free energy at 0 K | 300 K | 600 K | 900 K | In the fit |
| --- | --- | --- | --- | --- | --- | --- | --- | --- | --- | --- |
| −3.5 | 29.408 | 2.32 | 0.717 | 0.14 | 4.847 | 30.07 | −31.68 | −174.66 | −357.39 | no |
| −2.0 | 29.865 | 0.73 | 0.397 | 0.14 | 4.820 | 29.90 | −32.20 | −175.65 | −358.87 | yes |
| −1.0 | 30.170 | 0.18 | 0.191 | 0.14 | 4.801 | 29.78 | −32.55 | −176.33 | −359.88 | yes |
| 0.0 | 30.474 | 0.00 | 0.000 | 0.14 | 4.783 | 29.67 | −32.89 | −176.99 | −360.85 | yes |
| 1.0 | 30.779 | 0.17 | −0.176 | 0.14 | 4.765 | 29.56 | −33.22 | −177.62 | −361.80 | yes |
| 2.0 | 31.084 | 0.67 | −0.346 | 0.13 | 4.747 | 29.45 | −33.56 | −178.28 | −362.78 | yes |
| 3.5 | 31.541 | 1.99 | −0.577 | 0.13 | 4.720 | 29.28 | −34.17 | −179.46 | −364.55 | yes |
| 5.0 | 31.998 | 3.94 | −0.787 | 0.13 | 4.691 | 29.10 | −34.81 | −180.71 | −366.40 | yes |
| 7.0 | 32.607 | 7.42 | −1.034 | 0.12 | 4.656 | 28.88 | −35.59 | −182.21 | −368.65 | yes |
| 9.5 | 33.369 | 12.81 | −1.229 | 0.11 | 4.635 | 28.75 | −36.21 | −183.44 | −370.48 | yes |

Modes that are imaginary or under 0.1 THz are left out of the sums, and take their entropy with them. So the fit uses the longest run of volumes round the static one in which a real lowest mode keeps a third of its frequency, the share that is left out changes by under 0.05%, the cell relaxed, and the results lie on smooth curves.

The static energy is fitted by a third-order Birch–Murnaghan curve, which gives the calculated pressures within 0.03 GPa, and the phonons' free energy by a parabola, which misses it at 300 K by at most 0.143 meV per atom. Their sum F is least at the equilibrium volume. There B = V·∂²F/∂V², α = (∂s/∂V)/B with s the entropy, and Cp = Cv + T·V·B·α².

| T (K) | Volume (Å³/atom) | B (GPa) | α volume (10⁻⁶/K) | The same to first order | Cp (J/(K mol of atoms)) |
| --- | --- | --- | --- | --- | --- |
| 0 | 30.5771 | 18.8 | 0.0 | 0.0 | 0.000 |
| 50 | 30.5867 | 18.7 | 14.2 | 12.2 | 8.947 |
| 75 | 30.5999 | 18.6 | 20.0 | 17.6 | 13.327 |
| 100 | 30.6165 | 18.5 | 24.0 | 21.2 | 16.439 |
| 125 | 30.6358 | 18.5 | 26.7 | 23.7 | 18.600 |
| 150 | 30.6568 | 18.4 | 28.6 | 25.4 | 20.107 |
| 200 | 30.7033 | 18.2 | 31.0 | 27.4 | 21.951 |
| 250 | 30.7523 | 18.0 | 32.4 | 28.4 | 22.966 |
| 300 | 30.8023 | 17.8 | 33.4 | 29.1 | 23.575 |
| 350 | 30.8548 | 17.6 | 34.1 | 29.5 | 23.970 |
| 400 | 30.9074 | 17.5 | 34.7 | 29.7 | 24.243 |
| 450 | 30.9617 | 17.3 | 35.2 | 29.9 | 24.440 |
| 500 | 31.0169 | 17.1 | 35.6 | 30.0 | 24.591 |
| 600 | 31.1291 | 16.7 | 36.5 | 30.2 | 24.806 |
| 700 | 31.2438 | 16.4 | 37.3 | 30.3 | 24.957 |
| 800 | 31.3621 | 16.0 | 38.1 | 30.4 | 25.075 |
| 900 | 31.4830 | 15.6 | 38.9 | 30.4 | 25.174 |
| 1000 | 31.6066 | 15.2 | 39.7 | 30.5 | 25.262 |

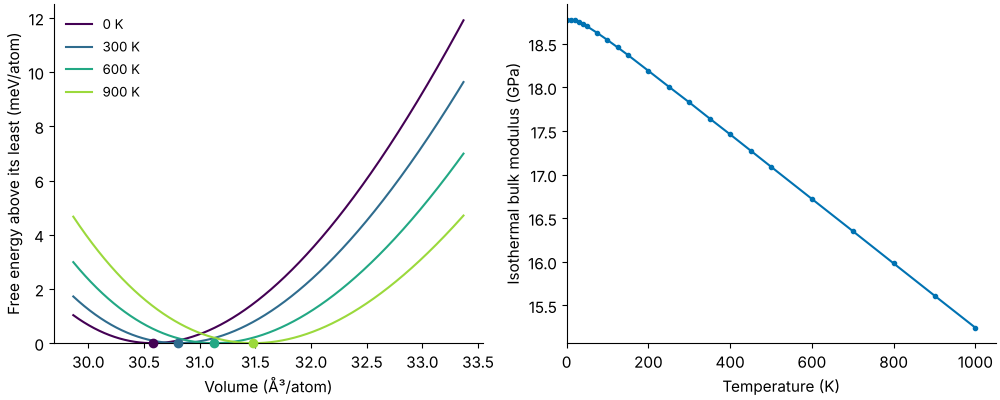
The fitted quasi-harmonic free energy of S14 against volume, each curve measured from its own lowest value, with a dot on each minimum that lies inside the range (left). The bulk modulus is the curvature at the minimum (right).

#### Error bars

The first-order calculation was repeated with a supercell of 768 atoms, a mesh of 6×6×4 and strains of ±1.0%. Its lowest mode is 0.18 THz. At 300 K the two runs give the following.

| Run | α along a (10⁻⁶/K) | along b | along c | α volume | γ = αBV/Cv | Static B (GPa) | Cp (J/(K mol of atoms)) | Entropy (J/(K mol of atoms)) |
| --- | --- | --- | --- | --- | --- | --- | --- | --- |
| Main | 21.64 | 1.72 | 11.59 | 29.06 | 0.42 | 18.32 | 23.60 | 37.09 |
| Repeated | 21.49 | 1.51 | 11.70 | 28.91 | 0.42 | 18.40 | 23.60 | 37.09 |

The fit over volume was repeated without an outer volume.

| Fit | B (GPa) | α volume (10⁻⁶/K) |
| --- | --- | --- |
| All volumes | 17.83 | 33.37 |
| Without the smallest | 18.20 | 33.88 |
| Without the largest | 16.78 | 34.31 |

| Value | Source | Arithmetic | Change |
| --- | --- | --- | --- |
| Volume expansion, first order (10⁻⁶/K) | supercell, mesh and strain | 28.91 − 29.06 | −0.15 |
| Volume expansion, first order (10⁻⁶/K) | the two theories | 33.37 − 29.06 | 4.31 |
| Volume expansion, quasi-harmonic over volume (10⁻⁶/K) | the two theories | 29.06 − 33.37 | −4.31 |
| Volume expansion, quasi-harmonic over volume (10⁻⁶/K) | the fit's range | 34.31 − 33.37 | 0.94 |
| Grüneisen parameter, αBV/Cv | supercell, mesh and strain | 0.42 − 0.42 | 0.00 |
| Grüneisen parameter, αBV/Cv | the two theories | 4.31 × 0.0143, which is BV/Cv in 10⁶ K | 0.06 |
| Cp (J/(K mol of atoms)) | supercell, mesh and strain | 23.60 − 23.60 | 0.00 |
| Cp (J/(K mol of atoms)) | the expansion's bar | 2 × 4.31/38.43 × 0.14, which is Cp − Cv; 38.43 is the sum of the principal expansions without their signs | 0.03 |
| Vibrational entropy (J/(K mol of atoms)) | supercell, mesh and strain | 37.09 − 37.09 | 0.00 |
| Static bulk modulus (GPa) | supercell, mesh and strain | 18.40 − 18.32 | 0.08 |
| Bulk modulus, quasi-harmonic over volume (GPa) | the fit's range | 16.78 − 17.83 | −1.05 |

A value's bar is the root of the sum of the squares of its changes, and at least one in the last place that is printed.

### The polymorph's values

| At 300 K | Value | Error bar | The bar covers |
| --- | --- | --- | --- |
| Volume expansion, first order (10⁻⁶/K) | 29.1 | ±4.3 | supercell, mesh and strain; the two theories |
| Volume expansion, quasi-harmonic over volume (10⁻⁶/K) | 33.4 | ±4.4 | the two theories; the fit's range |
| Grüneisen parameter, αBV/Cv | 0.42 | ±0.06 | supercell, mesh and strain; the two theories |
| Cp (J/(K mol of atoms)) | 23.60 | ±0.03 | supercell, mesh and strain; the expansion's bar |
| Vibrational entropy (J/(K mol of atoms)) | 37.09 | ±0.01 | supercell, mesh and strain |
| Static bulk modulus (GPa) | 18.3 | ±0.1 | supercell, mesh and strain |
| Bulk modulus, quasi-harmonic over volume (GPa) | 17.8 | ±1.1 | the fit's range |
| Cp (J/(g K)) | 0.315 | ±0.001 | supercell, mesh and strain; the expansion's bar |
| Debye temperature of the hot limit, from the mean square frequency (K) | 341 | not calculated | nothing |

The linear expansion of S14 at 300 K, to first order and in 10⁻⁶/K, is:

| Run | Along a | Along b | Along c | Least principal value | Middle | Greatest |
| --- | --- | --- | --- | --- | --- | --- |
| Main | 21.6 | 1.7 | 11.6 | −4.7 | 11.6 | 22.1 |
| Repeated with other settings | 21.5 | 1.5 | 11.7 | −4.8 | 11.7 | 21.9 |

As a test, six supercells were drawn from the harmonic phonons' own distribution of displacements, with zero-point motion. This is the rms force that the harmonic constants miss in them, as a share of the whole, at the first of 100, 300 and 600 K where it passes 40%. The test's supercell is smaller than the phonons', and has harmonic constants of its own. A large share need not shift an element's mean frequency much.

| T (K) | All atoms of S14 | Li | Cl | Ge | Se | Y | La |
| --- | --- | --- | --- | --- | --- | --- | --- |
| 300 | 23% | 41% | 40% | 20% | 22% | 23% | 32% |

No bar covers anharmonicity beyond the quasi-harmonic level or the functional's error. For Li in S14 41% of the rms force isn't harmonic at 300 K, so that element's motion is rough from there. No separate long-range electric term is added to the phonons, so the splitting of longitudinal from transverse optical modes is missing at Γ and rough near it. Values above room temperature assume that the phase survives.

The route over volume fits a parabola to the phonons' free energy and entropy. On the same volumes, other polynomials give:

| T (K) | Fit | Volume expansion (10⁻⁶/K) | Bulk modulus (GPa) |
| --- | --- | --- | --- |
| 300 | Parabola, as above | 33.4 | 17.8 |
| 300 | Cubic | 37.4 | 16.3 |
| 300 | Quartic | 33.7 | 16.6 |

So these quasi-harmonic values hang on the fit's order, which no bar covers. The higher orders also follow the noise more, so they don't replace the parabola's.

## Thermal conductivity of the lattice of polymorph S14

The phonons here are calculated in the learned interatomic potential that was used for the structure search.

Phonons carry heat in two ways. Each mode travels as a particle until it is scattered, which gives κ = Σ c·v·v·τ/V from its heat capacity c, group velocity v and lifetime τ. Where branches lie closer together than their widths, heat also passes between them like a wave. That second part, the coherence, comes from the terms of the Green–Kubo formula that join two different branches at one wave vector, each weighted by a Lorentzian of their difference in frequency with the sum of their widths. It is negligible in simple crystals, but its share grows with temperature, and it can dominate in large or soft cells. Both need the modes' widths, and so the cubic part of the energy.

### Polymorph S14

The structure (64 atoms in the primitive cell) is at rest in the potential, and its harmonic constants come from a supercell of 1344 atoms.

#### How anharmonic it is

Six supercells were drawn at each temperature from the harmonic phonons' own distribution of displacements, with zero-point motion and without modes under 0.3 THz. The measure is the rms of the force that the harmonic constants miss, over the rms of the whole force. The test's supercell is smaller than the phonons', and has harmonic constants of its own. Perturbation theory is taken here to be rough where that passes 0.4.

| T (K) | All atoms | Li | Cl | Ge | Se | Y | La |
| --- | --- | --- | --- | --- | --- | --- | --- |
| 100 | 0.156 | 0.327 | 0.282 | 0.131 | 0.146 | 0.162 | 0.166 |
| 300 | 0.233 | 0.408 | 0.398 | 0.201 | 0.220 | 0.226 | 0.322 |
| 600 | 0.360 | 0.801 | 0.472 | 0.280 | 0.348 | 0.335 | 0.365 |

#### Third-order force constants

Each atom of the primitive cell was moved by ±0.03 Å along each axis, together with each atom within 7.02 Å of it, in a supercell of 192 atoms. That took 113,112 supercells. From the force F on a third atom, Φ = −[F(+,+) − F(+,−) − F(−,+) + F(−,−)]/(4h²), where h is the step. The constants were kept for the 76,516 ordered sets of three atoms, the first in the primitive cell, that all lie within that range of one another. They should not depend on the order of the three, and averaging over the orders changed them by 1.19%. They should also sum to zero over any one atom, since moving the whole crystal costs nothing. The cut-off breaks that rule slightly, and restoring it changed them by 0.87%.

#### Widths

A mode decays into two others, or merges with one, at a rate given by the golden rule, and its width is that rate over 2π. The sum runs over a mesh of 48 wave vectors, of which 26 are distinct, with tetrahedra for the conservation of energy. Natural isotopes add a width that doesn't depend on temperature. Widths here are full widths in THz, and a lifetime is τ = 1/(2π × width). These are the optical modes at Γ. The rule fails for a mode that is wider than its frequency, and overstates the isotopes' width in a flat branch. No separate long-range electric term is added to the phonons, so the splitting of longitudinal from transverse optical modes is missing at Γ and rough near it.

| Mode | THz | Width at 100 K | 300 K | 600 K | From isotopes | Lifetime at 300 K (ps) |
| --- | --- | --- | --- | --- | --- | --- |
| 4 | 0.82 | 0.0517 | 0.1640 | 0.3300 | 0.0004 | 0.968 |
| 5 | 0.90 | 0.0679 | 0.2121 | 0.4259 | 0.0001 | 0.750 |
| 6 | 0.94 | 0.0299 | 0.0950 | 0.1911 | 0.0003 | 1.67 |
| 7 | 0.98 | 0.0680 | 0.2125 | 0.4268 | 0.0001 | 0.748 |
| 8 | 1.03 | 0.0273 | 0.0876 | 0.1766 | 0.0002 | 1.81 |
| 9 | 1.11 | 0.0381 | 0.1215 | 0.2448 | 0.0001 | 1.31 |
| 10 | 1.17 | 0.0390 | 0.1235 | 0.2487 | 0.0001 | 1.29 |
| 11 | 1.21 | 0.0086 | 0.0294 | 0.0598 | 0.0001 | 5.39 |
| 12 | 1.23 | 0.0301 | 0.0957 | 0.1926 | 0.0003 | 1.66 |
| 13 | 1.32 | 0.0245 | 0.0784 | 0.1579 | 0.0001 | 2.03 |
| 14 | 1.36 | 0.0234 | 0.0752 | 0.1516 | 0.0001 | 2.11 |
| 15 | 1.39 | 0.0680 | 0.2117 | 0.4254 | 0.0004 | 0.750 |
| 16 | 1.45 | 0.0268 | 0.0858 | 0.1728 | 0.0003 | 1.85 |
| 17 | 1.48 | 0.0952 | 0.2945 | 0.5912 | 0.0003 | 0.540 |
| 18 | 1.54 | 0.0257 | 0.0941 | 0.1938 | 0.0003 | 1.69 |
| 19 | 1.63 | 0.0640 | 0.1952 | 0.3913 | 0.0004 | 0.813 |
| 20 | 1.69 | 0.0388 | 0.1251 | 0.2526 | 0.0003 | 1.27 |
| 21 | 1.75 | 0.0857 | 0.2605 | 0.5218 | 0.0003 | 0.610 |
| 22 | 1.76 | 0.0714 | 0.2197 | 0.4408 | 0.0013 | 0.720 |
| 23 | 1.81 | 0.0357 | 0.1131 | 0.2277 | 0.0013 | 1.39 |
| 24 | 1.85 | 0.0335 | 0.1075 | 0.2169 | 0.0007 | 1.47 |
| 25 | 1.89 | 0.1157 | 0.3504 | 0.7016 | 0.0021 | 0.452 |
| 26 | 1.94 | 0.0314 | 0.0991 | 0.1994 | 0.0010 | 1.59 |
| 27 | 1.96 | 0.0121 | 0.0391 | 0.0790 | 0.0007 | 3.99 |
| 28 | 1.98 | 0.0194 | 0.0625 | 0.1260 | 0.0010 | 2.51 |
| 29 | 2.04 | 0.0284 | 0.0908 | 0.1831 | 0.0008 | 1.74 |
| 30 | 2.08 | 0.0191 | 0.0622 | 0.1259 | 0.0010 | 2.52 |
| 31 | 2.10 | 0.0307 | 0.0963 | 0.1937 | 0.0008 | 1.64 |
| 32 | 2.13 | 0.0217 | 0.0718 | 0.1453 | 0.0011 | 2.18 |
| 33 | 2.16 | 0.0228 | 0.0734 | 0.1481 | 0.0011 | 2.14 |
| 34 | 2.19 | 0.0248 | 0.0791 | 0.1594 | 0.0010 | 1.99 |
| 35 | 2.21 | 0.0280 | 0.0889 | 0.1790 | 0.0009 | 1.77 |
| 36 | 2.22 | 0.0417 | 0.1299 | 0.2610 | 0.0009 | 1.22 |
| 37 | 2.24 | 0.0268 | 0.0860 | 0.1734 | 0.0008 | 1.83 |
| 38 | 2.26 | 0.0247 | 0.0790 | 0.1592 | 0.0011 | 1.99 |
| 39 | 2.28 | 0.0146 | 0.0477 | 0.0964 | 0.0018 | 3.22 |
| 40 | 2.30 | 0.0196 | 0.0647 | 0.1308 | 0.0022 | 2.38 |
| 41 | 2.34 | 0.0196 | 0.0710 | 0.1459 | 0.0014 | 2.20 |
| 42 | 2.37 | 0.0430 | 0.1399 | 0.2829 | 0.0016 | 1.12 |
| 43 | 2.39 | 0.0500 | 0.1555 | 0.3129 | 0.0013 | 1.02 |
| 44 | 2.41 | 0.0170 | 0.0570 | 0.1155 | 0.0006 | 2.76 |
| 45 | 2.42 | 0.0207 | 0.0691 | 0.1400 | 0.0011 | 2.27 |
| 46 | 2.45 | 0.0186 | 0.0632 | 0.1285 | 0.0009 | 2.49 |
| 47 | 2.48 | 0.0264 | 0.0848 | 0.1711 | 0.0013 | 1.85 |
| 48 | 2.49 | 0.0331 | 0.1054 | 0.2126 | 0.0006 | 1.50 |
| 49 | 2.53 | 0.0347 | 0.1105 | 0.2227 | 0.0013 | 1.42 |
| 50 | 2.54 | 0.0268 | 0.0850 | 0.1710 | 0.0021 | 1.83 |
| 51 | 2.55 | 0.0474 | 0.1501 | 0.3021 | 0.0009 | 1.05 |
| 52 | 2.62 | 0.0218 | 0.0715 | 0.1446 | 0.0003 | 2.22 |
| 53 | 2.65 | 0.0218 | 0.0704 | 0.1420 | 0.0009 | 2.23 |
| 54 | 2.66 | 0.0327 | 0.1050 | 0.2116 | 0.0025 | 1.48 |
| 55 | 2.70 | 0.0527 | 0.1631 | 0.3277 | 0.0004 | 0.973 |
| 56 | 2.73 | 0.0352 | 0.1116 | 0.2246 | 0.0034 | 1.38 |
| 57 | 2.81 | 0.0156 | 0.0505 | 0.1020 | 0.0014 | 3.06 |
| 58 | 2.91 | 0.0233 | 0.0759 | 0.1532 | 0.0005 | 2.08 |
| 59 | 2.93 | 0.0225 | 0.0721 | 0.1455 | 0.0012 | 2.17 |
| 60 | 2.96 | 0.0237 | 0.0749 | 0.1508 | 0.0021 | 2.07 |
| 61 | 2.97 | 0.0321 | 0.1003 | 0.2016 | 0.0030 | 1.54 |
| 62 | 3.01 | 0.0270 | 0.0869 | 0.1753 | 0.0014 | 1.80 |
| 63 | 3.05 | 0.0210 | 0.0701 | 0.1420 | 0.0000 | 2.27 |
| 64 | 3.11 | 0.0226 | 0.0779 | 0.1583 | 0.0005 | 2.03 |
| 65 | 3.18 | 0.0223 | 0.0726 | 0.1466 | 0.0015 | 2.15 |
| 66 | 3.21 | 0.0340 | 0.1063 | 0.2137 | 0.0013 | 1.48 |
| 67 | 3.25 | 0.0290 | 0.0939 | 0.1896 | 0.0045 | 1.62 |
| 68 | 3.29 | 0.0266 | 0.0884 | 0.1790 | 0.0022 | 1.76 |
| 69 | 3.30 | 0.0276 | 0.0920 | 0.1864 | 0.0024 | 1.69 |
| 70 | 3.35 | 0.0397 | 0.1366 | 0.2776 | 0.0057 | 1.12 |
| 71 | 3.38 | 0.0276 | 0.0897 | 0.1812 | 0.0039 | 1.70 |
| 72 | 3.41 | 0.0257 | 0.0821 | 0.1656 | 0.0033 | 1.86 |
| 73 | 3.42 | 0.0290 | 0.0942 | 0.1904 | 0.0026 | 1.64 |
| 74 | 3.44 | 0.0265 | 0.0881 | 0.1783 | 0.0031 | 1.75 |
| 75 | 3.47 | 0.0326 | 0.1068 | 0.2161 | 0.0044 | 1.43 |
| 76 | 3.50 | 0.0316 | 0.1007 | 0.2032 | 0.0026 | 1.54 |
| 77 | 3.53 | 0.0209 | 0.0683 | 0.1381 | 0.0019 | 2.27 |
| 78 | 3.56 | 0.0415 | 0.1409 | 0.2864 | 0.0025 | 1.11 |
| 79 | 3.59 | 0.0196 | 0.0651 | 0.1318 | 0.0022 | 2.37 |
| 80 | 3.63 | 0.0396 | 0.1260 | 0.2540 | 0.0111 | 1.16 |
| 81 | 3.65 | 0.0331 | 0.1064 | 0.2148 | 0.0040 | 1.44 |
| 82 | 3.67 | 0.0285 | 0.0926 | 0.1872 | 0.0031 | 1.66 |
| 83 | 3.70 | 0.0181 | 0.0570 | 0.1148 | 0.0034 | 2.63 |
| 84 | 3.73 | 0.0276 | 0.0880 | 0.1774 | 0.0017 | 1.77 |
| 85 | 3.75 | 0.0470 | 0.1498 | 0.3020 | 0.0026 | 1.04 |
| 86 | 3.78 | 0.0294 | 0.0924 | 0.1862 | 0.0027 | 1.67 |
| 87 | 3.81 | 0.0394 | 0.1222 | 0.2457 | 0.0037 | 1.26 |
| 88 | 3.86 | 0.0352 | 0.1069 | 0.2144 | 0.0053 | 1.42 |
| 89 | 3.92 | 0.0267 | 0.0811 | 0.1626 | 0.0056 | 1.84 |
| 90 | 3.92 | 0.0632 | 0.1976 | 0.3973 | 0.0082 | 0.773 |
| 91 | 3.95 | 0.0299 | 0.0910 | 0.1825 | 0.0045 | 1.67 |
| 92 | 4.03 | 0.1854 | 0.6121 | 1.2384 | 0.0275 | 0.249 |
| 93 | 4.07 | 0.0402 | 0.1238 | 0.2486 | 0.0022 | 1.26 |
| 94 | 4.16 | 0.0248 | 0.0755 | 0.1515 | 0.0027 | 2.04 |
| 95 | 4.19 | 0.0294 | 0.0911 | 0.1831 | 0.0010 | 1.73 |
| 96 | 4.22 | 0.0342 | 0.1066 | 0.2145 | 0.0080 | 1.39 |
| 97 | 4.23 | 0.0308 | 0.0940 | 0.1887 | 0.0030 | 1.64 |
| 98 | 4.28 | 0.0548 | 0.1707 | 0.3436 | 0.0037 | 0.912 |
| 99 | 4.34 | 0.0302 | 0.0946 | 0.1906 | 0.0051 | 1.60 |
| 100 | 4.39 | 0.0466 | 0.1392 | 0.2786 | 0.0059 | 1.10 |
| 101 | 4.40 | 0.0359 | 0.1095 | 0.2198 | 0.0051 | 1.39 |
| 102 | 4.47 | 0.0335 | 0.1020 | 0.2047 | 0.0065 | 1.47 |
| 103 | 4.55 | 0.0254 | 0.0774 | 0.1553 | 0.0066 | 1.90 |
| 104 | 4.57 | 0.0318 | 0.0950 | 0.1902 | 0.0075 | 1.55 |
| 105 | 4.60 | 0.0378 | 0.1117 | 0.2235 | 0.0068 | 1.34 |
| 106 | 4.63 | 0.0449 | 0.1345 | 0.2694 | 0.0081 | 1.12 |
| 107 | 4.65 | 0.0387 | 0.1163 | 0.2332 | 0.0052 | 1.31 |
| 108 | 4.69 | 0.0459 | 0.1358 | 0.2717 | 0.0055 | 1.13 |
| 109 | 4.72 | 0.1452 | 0.4377 | 0.8777 | 0.0088 | 0.357 |
| 110 | 4.77 | 0.0890 | 0.2611 | 0.5219 | 0.0160 | 0.574 |
| 111 | 4.84 | 0.1118 | 0.3401 | 0.6830 | 0.0220 | 0.439 |
| 112 | 4.87 | 0.0364 | 0.1072 | 0.2143 | 0.0060 | 1.41 |
| 113 | 4.91 | 0.0415 | 0.1235 | 0.2471 | 0.0110 | 1.18 |
| 114 | 4.96 | 0.0550 | 0.1632 | 0.3266 | 0.0086 | 0.926 |
| 115 | 4.99 | 0.0472 | 0.1409 | 0.2824 | 0.0036 | 1.10 |
| 116 | 5.08 | 0.0571 | 0.1698 | 0.3399 | 0.0092 | 0.889 |
| 117 | 5.10 | 0.0574 | 0.1730 | 0.3478 | 0.0000 | 0.920 |
| 118 | 5.12 | 0.0554 | 0.1670 | 0.3353 | 0.0065 | 0.917 |
| 119 | 5.18 | 0.0608 | 0.1949 | 0.3950 | 0.0010 | 0.813 |
| 120 | 5.21 | 0.0584 | 0.1789 | 0.3601 | 0.0233 | 0.787 |
| 121 | 5.25 | 0.0667 | 0.2041 | 0.4109 | 0.0603 | 0.602 |
| 122 | 5.39 | 0.0617 | 0.1741 | 0.3464 | 0.0000 | 0.914 |
| 123 | 5.46 | 0.0410 | 0.1176 | 0.2345 | 0.0045 | 1.30 |
| 124 | 5.49 | 0.0342 | 0.0981 | 0.1956 | 0.0052 | 1.54 |
| 125 | 5.56 | 0.0375 | 0.1084 | 0.2164 | 0.0110 | 1.33 |
| 126 | 5.65 | 0.0374 | 0.1087 | 0.2171 | 0.0083 | 1.36 |
| 127 | 5.72 | 0.0420 | 0.1199 | 0.2389 | 0.0035 | 1.29 |
| 128 | 5.77 | 0.0341 | 0.0968 | 0.1927 | 0.0092 | 1.50 |
| 129 | 5.78 | 0.0345 | 0.0991 | 0.1977 | 0.0063 | 1.51 |
| 130 | 5.90 | 0.0351 | 0.1044 | 0.2092 | 0.0097 | 1.39 |
| 131 | 5.99 | 0.0343 | 0.1002 | 0.2003 | 0.0172 | 1.36 |
| 132 | 6.03 | 0.0354 | 0.1091 | 0.2197 | 0.0200 | 1.23 |
| 133 | 6.06 | 0.0270 | 0.0809 | 0.1623 | 0.0394 | 1.32 |
| 134 | 6.12 | 0.0202 | 0.0623 | 0.1254 | 0.0302 | 1.72 |
| 135 | 6.14 | 0.0237 | 0.0716 | 0.1439 | 0.0058 | 2.05 |
| 136 | 6.15 | 0.0214 | 0.0645 | 0.1295 | 0.0075 | 2.21 |
| 137 | 6.21 | 0.0242 | 0.0739 | 0.1485 | 0.0125 | 1.84 |
| 138 | 6.24 | 0.0289 | 0.0861 | 0.1725 | 0.0252 | 1.43 |
| 139 | 6.28 | 0.0227 | 0.0681 | 0.1366 | 0.0060 | 2.15 |
| 140 | 6.35 | 0.0272 | 0.0817 | 0.1639 | 0.0939 | 0.906 |
| 141 | 6.38 | 0.0369 | 0.1078 | 0.2158 | 0.0177 | 1.27 |
| 142 | 6.39 | 0.0456 | 0.1325 | 0.2649 | 0.0010 | 1.19 |
| 143 | 6.42 | 0.0270 | 0.0792 | 0.1585 | 0.0020 | 1.96 |
| 144 | 6.49 | 0.0185 | 0.0574 | 0.1155 | 0.0644 | 1.31 |
| 145 | 6.51 | 0.0395 | 0.1105 | 0.2199 | 0.0079 | 1.34 |
| 146 | 6.54 | 0.0393 | 0.1137 | 0.2271 | 0.0090 | 1.30 |
| 147 | 6.71 | 0.0285 | 0.0811 | 0.1616 | 0.0064 | 1.82 |
| 148 | 6.75 | 0.0299 | 0.0853 | 0.1700 | 0.0126 | 1.63 |
| 149 | 7.01 | 0.1755 | 0.4741 | 0.9389 | 0.1017 | 0.276 |
| 150 | 7.10 | 0.0496 | 0.1389 | 0.2763 | 0.0369 | 0.905 |
| 151 | 7.15 | 0.0286 | 0.0865 | 0.1736 | 0.0346 | 1.31 |
| 152 | 7.26 | 0.0724 | 0.2295 | 0.4633 | 0.0020 | 0.687 |
| 153 | 7.34 | 0.0264 | 0.0768 | 0.1534 | 0.0214 | 1.62 |
| 154 | 7.40 | 0.0470 | 0.1401 | 0.2808 | 0.0349 | 0.910 |
| 155 | 7.44 | 0.2732 | 0.7899 | 1.5782 | 0.0454 | 0.191 |
| 156 | 7.51 | 0.0389 | 0.1103 | 0.2198 | 0.0237 | 1.19 |
| 157 | 7.53 | 0.0439 | 0.1207 | 0.2397 | 0.0625 | 0.869 |
| 158 | 7.60 | 0.0434 | 0.1259 | 0.2515 | 0.0446 | 0.934 |
| 159 | 7.67 | 0.4428 | 1.5595 | 3.1809 | 0.2476 | 0.0881 |
| 160 | 7.78 | 0.0889 | 0.2969 | 0.6034 | 0.0223 | 0.499 |
| 161 | 7.89 | 0.1023 | 0.2974 | 0.5941 | 0.0535 | 0.454 |
| 162 | 8.02 | 0.0380 | 0.1034 | 0.2050 | 0.0002 | 1.54 |
| 163 | 8.17 | 0.0403 | 0.1052 | 0.2072 | 0.0000 | 1.51 |
| 164 | 8.38 | 0.0356 | 0.0958 | 0.1895 | 0.0157 | 1.43 |
| 165 | 8.47 | 0.0501 | 0.1363 | 0.2699 | 0.0069 | 1.11 |
| 166 | 8.55 | 0.0461 | 0.1240 | 0.2452 | 0.0115 | 1.17 |
| 167 | 8.60 | 0.0312 | 0.0828 | 0.1635 | 0.0286 | 1.43 |
| 168 | 8.62 | 0.0302 | 0.0787 | 0.1550 | 0.0026 | 1.96 |
| 169 | 8.68 | 0.0311 | 0.0839 | 0.1660 | 0.0029 | 1.83 |
| 170 | 8.78 | 0.0410 | 0.1091 | 0.2154 | 0.0168 | 1.26 |
| 171 | 8.97 | 0.2458 | 0.6793 | 1.3498 | 0.0366 | 0.222 |
| 172 | 9.04 | 0.0983 | 0.2560 | 0.5038 | 0.4973 | 0.211 |
| 173 | 9.13 | 0.0460 | 0.1159 | 0.2272 | 0.0146 | 1.22 |
| 174 | 9.16 | 0.0262 | 0.0661 | 0.1296 | 0.0339 | 1.59 |
| 175 | 9.20 | 0.2858 | 0.7400 | 1.4548 | 0.1142 | 0.186 |
| 176 | 9.24 | 0.3626 | 0.9349 | 1.8369 | 0.1697 | 0.144 |
| 177 | 9.25 | 0.0928 | 0.2370 | 0.4652 | 0.1065 | 0.463 |
| 178 | 9.31 | 0.0819 | 0.2072 | 0.4063 | 0.0342 | 0.659 |
| 179 | 9.37 | 0.0272 | 0.0668 | 0.1306 | 0.0580 | 1.27 |
| 180 | 9.49 | 0.0537 | 0.1359 | 0.2669 | 0.1093 | 0.649 |
| 181 | 9.51 | 0.0424 | 0.1058 | 0.2073 | 0.0729 | 0.891 |
| 182 | 9.59 | 0.0273 | 0.0663 | 0.1295 | the rule fails | none |
| 183 | 9.71 | 0.0242 | 0.0579 | 0.1127 | 0.1525 | 0.757 |
| 184 | 9.75 | 0.1169 | 0.2970 | 0.5826 | 0.0906 | 0.411 |
| 185 | 9.83 | 0.0952 | 0.2417 | 0.4743 | 0.1372 | 0.420 |
| 186 | 10.02 | 0.0566 | 0.1403 | 0.2743 | 0.0990 | 0.665 |
| 187 | 10.10 | 0.0788 | 0.1941 | 0.3794 | 0.4361 | 0.253 |
| 188 | 10.22 | 0.3039 | 0.7420 | 1.4473 | 0.4811 | 0.130 |
| 189 | 10.36 | 0.1168 | 0.2824 | 0.5511 | 0.0000 | 0.564 |
| 190 | 10.79 | 0.0740 | 0.1891 | 0.3716 | 0.6064 | 0.200 |
| 191 | 11.31 | 0.1194 | 0.2903 | 0.5660 | 0.0133 | 0.524 |
| 192 | 12.53 | 0.1428 | 0.3088 | 0.5911 | the rule fails | none |

Over the whole mesh at 300 K, with the branches numbered by frequency and the means weighted by heat capacity:

| Branch | Mean THz | Heat capacity (kJ/(m³ K)) | Mean speed (km/s) | Mean width (THz) | Particle conductivity (mW/(m K)) |
| --- | --- | --- | --- | --- | --- |
| 1 | 0.50 | 6.9 | 0.943 | 0.0709 | 19.1 |
| 2 | 0.63 | 6.9 | 0.957 | 0.0736 | 28.4 |
| 3 | 0.75 | 6.9 | 0.733 | 0.1191 | 6.1 |
| 4 | 0.82 | 7.1 | 0.356 | 0.1343 | 1.0 |
| 5 | 0.88 | 7.1 | 0.360 | 0.1443 | 0.6 |
| 6 | 0.95 | 7.1 | 0.408 | 0.1124 | 1.3 |
| 7 | 1.01 | 7.1 | 0.471 | 0.1184 | 1.3 |
| 8 | 1.07 | 7.1 | 0.500 | 0.1165 | 2.6 |
| 9 | 1.13 | 7.1 | 0.408 | 0.1074 | 1.2 |
| 10 | 1.18 | 7.1 | 0.440 | 0.1155 | 1.9 |
| 11 | 1.23 | 7.1 | 0.348 | 0.0974 | 0.9 |
| 12 | 1.30 | 7.1 | 0.400 | 0.1071 | 0.9 |
| 13 | 1.34 | 7.1 | 0.371 | 0.1149 | 0.7 |
| 14 | 1.39 | 7.0 | 0.463 | 0.1145 | 1.3 |
| 15 | 1.44 | 7.0 | 0.337 | 0.1338 | 0.7 |
| 16 | 1.50 | 7.0 | 0.283 | 0.1373 | 0.3 |
| 17 | 1.54 | 7.0 | 0.381 | 0.1415 | 0.5 |
| 18 | 1.58 | 7.0 | 0.310 | 0.1575 | 0.3 |
| 19 | 1.64 | 7.0 | 0.246 | 0.1732 | 0.2 |
| 20 | 1.68 | 7.0 | 0.304 | 0.1527 | 0.4 |
| 21 | 1.73 | 7.0 | 0.258 | 0.1452 | 0.2 |
| 22 | 1.76 | 7.0 | 0.278 | 0.1660 | 0.5 |
| 23 | 1.81 | 7.0 | 0.266 | 0.1582 | 0.3 |
| 24 | 1.84 | 7.0 | 0.247 | 0.1518 | 0.4 |
| 25 | 1.88 | 7.0 | 0.199 | 0.1321 | 0.2 |
| 26 | 1.91 | 7.0 | 0.215 | 0.1188 | 0.2 |
| 27 | 1.94 | 7.0 | 0.240 | 0.1375 | 0.2 |
| 28 | 1.97 | 7.0 | 0.210 | 0.1197 | 0.2 |
| 29 | 2.00 | 7.0 | 0.205 | 0.1181 | 0.2 |
| 30 | 2.03 | 7.0 | 0.237 | 0.0903 | 0.3 |
| 31 | 2.06 | 7.0 | 0.247 | 0.0924 | 0.4 |
| 32 | 2.09 | 7.0 | 0.212 | 0.0890 | 0.3 |
| 33 | 2.11 | 7.0 | 0.226 | 0.0879 | 0.3 |
| 34 | 2.14 | 7.0 | 0.221 | 0.0837 | 0.3 |
| 35 | 2.17 | 7.0 | 0.210 | 0.0910 | 0.2 |
| 36 | 2.19 | 7.0 | 0.200 | 0.0834 | 0.3 |
| 37 | 2.21 | 7.0 | 0.178 | 0.0832 | 0.2 |
| 38 | 2.24 | 7.0 | 0.203 | 0.0795 | 0.3 |
| 39 | 2.26 | 7.0 | 0.189 | 0.0752 | 0.3 |
| 40 | 2.28 | 7.0 | 0.176 | 0.0756 | 0.2 |
| 41 | 2.30 | 7.0 | 0.188 | 0.0907 | 0.2 |
| 42 | 2.33 | 7.0 | 0.159 | 0.0919 | 0.1 |
| 43 | 2.35 | 7.0 | 0.191 | 0.1040 | 0.2 |
| 44 | 2.37 | 7.0 | 0.200 | 0.0943 | 0.2 |
| 45 | 2.40 | 7.0 | 0.202 | 0.0926 | 0.2 |
| 46 | 2.43 | 7.0 | 0.235 | 0.0981 | 0.3 |
| 47 | 2.46 | 7.0 | 0.221 | 0.0978 | 0.3 |
| 48 | 2.49 | 7.0 | 0.193 | 0.0918 | 0.3 |
| 49 | 2.52 | 7.0 | 0.180 | 0.0985 | 0.2 |
| 50 | 2.55 | 7.0 | 0.177 | 0.1046 | 0.2 |
| 51 | 2.58 | 7.0 | 0.242 | 0.0999 | 0.3 |
| 52 | 2.60 | 7.0 | 0.193 | 0.0971 | 0.2 |
| 53 | 2.64 | 7.0 | 0.164 | 0.1098 | 0.1 |
| 54 | 2.68 | 7.0 | 0.236 | 0.1088 | 0.3 |
| 55 | 2.71 | 7.0 | 0.213 | 0.1210 | 0.2 |
| 56 | 2.74 | 7.0 | 0.257 | 0.1104 | 0.3 |
| 57 | 2.80 | 7.0 | 0.215 | 0.0879 | 0.3 |
| 58 | 2.84 | 7.0 | 0.263 | 0.0944 | 0.4 |
| 59 | 2.89 | 7.0 | 0.463 | 0.0786 | 1.8 |
| 60 | 2.94 | 7.0 | 0.652 | 0.0783 | 3.2 |
| 61 | 2.96 | 6.9 | 0.711 | 0.0773 | 4.0 |
| 62 | 3.00 | 6.9 | 0.540 | 0.0815 | 2.2 |
| 63 | 3.09 | 6.9 | 0.388 | 0.0816 | 1.8 |
| 64 | 3.15 | 6.9 | 0.280 | 0.0669 | 0.6 |
| 65 | 3.20 | 6.9 | 0.312 | 0.0769 | 0.7 |
| 66 | 3.23 | 6.9 | 0.385 | 0.0864 | 0.9 |
| 67 | 3.26 | 6.9 | 0.461 | 0.0863 | 1.2 |
| 68 | 3.29 | 6.9 | 0.298 | 0.0987 | 0.4 |
| 69 | 3.33 | 6.9 | 0.198 | 0.1174 | 0.2 |
| 70 | 3.36 | 6.9 | 0.161 | 0.1221 | 0.1 |
| 71 | 3.38 | 6.9 | 0.154 | 0.1080 | 0.1 |
| 72 | 3.41 | 6.9 | 0.214 | 0.1066 | 0.2 |
| 73 | 3.43 | 6.9 | 0.198 | 0.1096 | 0.2 |
| 74 | 3.46 | 6.9 | 0.179 | 0.1043 | 0.1 |
| 75 | 3.49 | 6.9 | 0.196 | 0.1185 | 0.2 |
| 76 | 3.52 | 6.9 | 0.209 | 0.1098 | 0.2 |
| 77 | 3.54 | 6.9 | 0.172 | 0.1096 | 0.2 |
| 78 | 3.58 | 6.9 | 0.182 | 0.1255 | 0.2 |
| 79 | 3.60 | 6.9 | 0.151 | 0.1228 | 0.1 |
| 80 | 3.63 | 6.9 | 0.193 | 0.1202 | 0.2 |
| 81 | 3.66 | 6.9 | 0.169 | 0.1025 | 0.2 |
| 82 | 3.68 | 6.9 | 0.160 | 0.1033 | 0.1 |
| 83 | 3.71 | 6.9 | 0.177 | 0.0987 | 0.1 |
| 84 | 3.74 | 6.9 | 0.167 | 0.1096 | 0.1 |
| 85 | 3.77 | 6.9 | 0.202 | 0.1052 | 0.2 |
| 86 | 3.81 | 6.9 | 0.176 | 0.1102 | 0.1 |
| 87 | 3.84 | 6.9 | 0.160 | 0.1200 | 0.1 |
| 88 | 3.87 | 6.9 | 0.203 | 0.1097 | 0.2 |
| 89 | 3.90 | 6.9 | 0.211 | 0.1059 | 0.2 |
| 90 | 3.93 | 6.8 | 0.300 | 0.1326 | 0.4 |
| 91 | 3.96 | 6.8 | 0.317 | 0.1358 | 0.4 |
| 92 | 4.00 | 6.8 | 0.612 | 0.1888 | 1.7 |
| 93 | 4.05 | 6.8 | 0.251 | 0.2237 | 0.2 |
| 94 | 4.10 | 6.8 | 0.274 | 0.2062 | 0.2 |
| 95 | 4.15 | 6.8 | 0.259 | 0.1777 | 0.2 |
| 96 | 4.22 | 6.8 | 0.189 | 0.1349 | 0.1 |
| 97 | 4.26 | 6.8 | 0.160 | 0.1327 | 0.1 |
| 98 | 4.30 | 6.8 | 0.169 | 0.1334 | 0.1 |
| 99 | 4.35 | 6.8 | 0.274 | 0.1237 | 0.3 |
| 100 | 4.39 | 6.8 | 0.260 | 0.1264 | 0.3 |
| 101 | 4.42 | 6.8 | 0.238 | 0.1250 | 0.2 |
| 102 | 4.46 | 6.8 | 0.230 | 0.1171 | 0.2 |
| 103 | 4.51 | 6.8 | 0.266 | 0.1203 | 0.3 |
| 104 | 4.55 | 6.8 | 0.164 | 0.1193 | 0.1 |
| 105 | 4.57 | 6.8 | 0.205 | 0.1449 | 0.1 |
| 106 | 4.61 | 6.8 | 0.173 | 0.1342 | 0.1 |
| 107 | 4.65 | 6.8 | 0.201 | 0.1485 | 0.1 |
| 108 | 4.70 | 6.8 | 0.169 | 0.1876 | 0.1 |
| 109 | 4.76 | 6.7 | 0.110 | 0.4360 | 0.0 |
| 110 | 4.79 | 6.7 | 0.170 | 0.3497 | 0.1 |
| 111 | 4.84 | 6.7 | 0.171 | 0.2458 | 0.1 |
| 112 | 4.88 | 6.7 | 0.173 | 0.1640 | 0.1 |
| 113 | 4.92 | 6.7 | 0.237 | 0.1661 | 0.2 |
| 114 | 4.96 | 6.7 | 0.145 | 0.1328 | 0.1 |
| 115 | 5.02 | 6.7 | 0.158 | 0.1543 | 0.1 |
| 116 | 5.07 | 6.7 | 0.182 | 0.1488 | 0.1 |
| 117 | 5.12 | 6.7 | 0.117 | 0.1371 | 0.0 |
| 118 | 5.15 | 6.7 | 0.140 | 0.1464 | 0.1 |
| 119 | 5.21 | 6.7 | 0.271 | 0.1794 | 0.2 |
| 120 | 5.25 | 6.7 | 0.108 | 0.3058 | 0.0 |
| 121 | 5.29 | 6.7 | 0.131 | 0.1707 | 0.0 |
| 122 | 5.42 | 6.7 | 0.121 | 0.1575 | 0.0 |
| 123 | 5.47 | 6.6 | 0.191 | 0.1226 | 0.2 |
| 124 | 5.51 | 6.6 | 0.185 | 0.1214 | 0.1 |
| 125 | 5.57 | 6.6 | 0.190 | 0.1124 | 0.1 |
| 126 | 5.64 | 6.6 | 0.101 | 0.1097 | 0.0 |
| 127 | 5.70 | 6.6 | 0.342 | 0.1321 | 0.4 |
| 128 | 5.77 | 6.6 | 0.121 | 0.1042 | 0.1 |
| 129 | 5.81 | 6.6 | 0.180 | 0.1125 | 0.1 |
| 130 | 5.90 | 6.6 | 0.249 | 0.1043 | 0.3 |
| 131 | 5.99 | 6.6 | 0.087 | 0.1625 | 0.0 |
| 132 | 6.01 | 6.6 | 0.151 | 0.1318 | 0.1 |
| 133 | 6.07 | 6.5 | 0.081 | 0.1041 | 0.0 |
| 134 | 6.12 | 6.5 | 0.112 | 0.0845 | 0.1 |
| 135 | 6.17 | 6.5 | 0.085 | 0.0898 | 0.0 |
| 136 | 6.19 | 6.5 | 0.111 | 0.1051 | 0.1 |
| 137 | 6.22 | 6.5 | 0.095 | 0.1046 | 0.0 |
| 138 | 6.25 | 6.5 | 0.096 | 0.1093 | 0.1 |
| 139 | 6.29 | 6.5 | 0.230 | 0.1020 | 0.2 |
| 140 | 6.34 | 6.5 | 0.114 | 0.1265 | 0.0 |
| 141 | 6.37 | 6.5 | 0.106 | 0.1311 | 0.0 |
| 142 | 6.40 | 6.5 | 0.127 | 0.1322 | 0.1 |
| 143 | 6.45 | 6.5 | 0.106 | 0.1631 | 0.0 |
| 144 | 6.49 | 6.5 | 0.105 | 0.1414 | 0.0 |
| 145 | 6.56 | 6.5 | 0.414 | 0.1452 | 0.5 |
| 146 | 6.63 | 6.5 | 0.117 | 0.1087 | 0.1 |
| 147 | 6.72 | 6.4 | 0.893 | 0.0963 | 4.0 |
| 148 | 6.86 | 6.4 | 0.363 | 0.1204 | 0.6 |
| 149 | 7.00 | 6.4 | 0.429 | 0.3445 | 0.5 |
| 150 | 7.06 | 6.4 | 0.276 | 0.2670 | 0.2 |
| 151 | 7.15 | 6.4 | 0.490 | 0.2159 | 0.8 |
| 152 | 7.29 | 6.3 | 0.353 | 0.1698 | 0.5 |
| 153 | 7.36 | 6.3 | 0.189 | 0.2126 | 0.1 |
| 154 | 7.40 | 6.3 | 0.177 | 0.3036 | 0.0 |
| 155 | 7.45 | 6.3 | 0.111 | 0.4677 | 0.0 |
| 156 | 7.48 | 6.3 | 0.123 | 0.2870 | 0.1 |
| 157 | 7.52 | 6.3 | 0.145 | 0.3573 | 0.0 |
| 158 | 7.58 | 6.3 | 0.182 | 0.4876 | 0.0 |
| 159 | 7.68 | 6.3 | 0.259 | 0.7221 | 0.0 |
| 160 | 7.75 | 6.2 | 0.201 | 0.8180 | 0.0 |
| 161 | 7.87 | 6.2 | 0.269 | 0.5521 | 0.1 |
| 162 | 8.05 | 6.2 | 0.199 | 0.2442 | 0.1 |
| 163 | 8.22 | 6.1 | 0.223 | 0.1863 | 0.1 |
| 164 | 8.30 | 6.1 | 0.415 | 0.1742 | 0.4 |
| 165 | 8.39 | 6.1 | 0.161 | 0.1402 | 0.1 |
| 166 | 8.48 | 6.1 | 0.382 | 0.1545 | 0.4 |
| 167 | 8.55 | 6.1 | 0.305 | 0.2937 | 0.1 |
| 168 | 8.74 | 6.0 | 0.853 | 0.1875 | 1.5 |
| 169 | 8.80 | 6.0 | 0.463 | 0.1584 | 0.6 |
| 170 | 8.88 | 6.0 | 0.505 | 0.2289 | 0.5 |
| 171 | 8.99 | 6.0 | 0.164 | 1.0405 | 0.0 |
| 172 | 9.04 | 6.0 | 0.162 | 0.8304 | 0.0 |
| 173 | 9.10 | 6.0 | 0.340 | 0.3718 | 0.2 |
| 174 | 9.17 | 5.9 | 0.224 | 0.7151 | 0.1 |
| 175 | 9.21 | 5.9 | 0.171 | 0.5141 | 0.0 |
| 176 | 9.25 | 5.9 | 0.194 | 0.3552 | 0.1 |
| 177 | 9.29 | 5.9 | 0.248 | 0.2682 | 0.1 |
| 178 | 9.34 | 5.9 | 0.147 | 0.1902 | 0.1 |
| 179 | 9.40 | 5.9 | 0.218 | 0.1590 | 0.1 |
| 180 | 9.51 | 5.9 | 0.164 | 0.2254 | 0.1 |
| 181 | 9.55 | 5.8 | 0.089 | 0.3777 | 0.0 |
| 182 | 9.59 | 5.8 | 0.073 | the rule fails | 0.0 |
| 183 | 9.71 | 5.8 | 0.264 | 0.2794 | 0.1 |
| 184 | 9.75 | 5.8 | 0.164 | 0.2795 | 0.1 |
| 185 | 9.83 | 5.8 | 0.162 | 0.4077 | 0.0 |
| 186 | 10.02 | 5.7 | 0.413 | 0.2836 | 0.2 |
| 187 | 10.11 | 5.7 | 0.169 | 0.4211 | 0.0 |
| 188 | 10.23 | 5.7 | 0.153 | 0.9893 | 0.0 |
| 189 | 10.42 | 5.6 | 0.243 | 0.8734 | 0.0 |
| 190 | 10.83 | 5.5 | 0.175 | 1.1005 | 0.0 |
| 191 | 11.36 | 5.4 | 0.212 | 1.3139 | 0.0 |
| 192 | 12.55 | 5.1 | 0.131 | the rule fails | 0.0 |

The heat capacity comes to 1.28 MJ/(m³ K), and the last column to 0.121 W/(m K). The mean mode moves at 0.25 km/s and has a width of 0.20 THz, against a mean spacing between branches of 12.59/192 = 0.066 THz. Weighted by the particle conductivity, the median speed is 1.20 km/s, the median lifetime 2.5 ps and the median mean free path 2.8 nm.

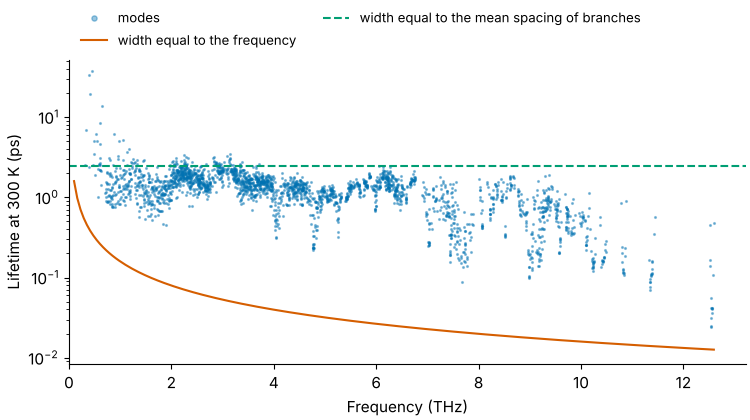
The lifetimes at 300 K of 2,500 modes of S14, picked at random from the mesh's distinct wave vectors. Modes below the dashed line overlap their neighbours, as do some above it where branches crowd. Below the solid line a mode would hardly oscillate, and none of those drawn lies there. The short lifetimes in flat branches from 9.6 THz up are probably artefacts of the rule for isotopes, which fails there.

#### The conductivity

Conductivities are in W/(m K). x, y and z are the Cartesian axes in which the conventional cell's unit vectors are a = (1.000, 0.000, 0.000), b = (0.471, 0.882, 0.000), c = (0.011, −0.004, 1.000).

| T (K) | xx | yy | zz | yz | xz | xy | Mean as particles | Mean between branches | Mean in total | Width ÷ frequency, capped at 100%, mean by heat capacity |
| --- | --- | --- | --- | --- | --- | --- | --- | --- | --- | --- |
| 50 | 0.540 | 0.470 | 1.133 | 0.061 | −0.010 | 0.109 | 0.625 | 0.090 | 0.714 | 0.8% |
| 100 | 0.327 | 0.293 | 0.914 | 0.026 | −0.003 | 0.043 | 0.329 | 0.182 | 0.511 | 1.5% |
| 150 | 0.276 | 0.251 | 0.833 | 0.017 | −0.001 | 0.026 | 0.229 | 0.225 | 0.453 | 2.1% |
| 200 | 0.254 | 0.233 | 0.778 | 0.013 | −0.001 | 0.019 | 0.176 | 0.246 | 0.422 | 2.8% |
| 300 | 0.234 | 0.217 | 0.699 | 0.008 | −0.001 | 0.012 | 0.121 | 0.263 | 0.384 | 4.1% |
| 400 | 0.226 | 0.211 | 0.643 | 0.006 | −0.001 | 0.009 | 0.092 | 0.268 | 0.360 | 5.4% |
| 500 | 0.223 | 0.208 | 0.600 | 0.004 | −0.001 | 0.007 | 0.074 | 0.269 | 0.344 | 6.8% |
| 600 | 0.221 | 0.207 | 0.566 | 0.003 | −0.001 | 0.006 | 0.062 | 0.269 | 0.331 | 8.1% |
| 750 | 0.221 | 0.208 | 0.526 | 0.002 | −0.001 | 0.004 | 0.050 | 0.268 | 0.318 | 10.1% |
| 900 | 0.222 | 0.209 | 0.495 | 0.002 | −0.002 | 0.004 | 0.042 | 0.267 | 0.309 | 12.1% |

At 300 K the principal values are 0.211, 0.241 and 0.699, and the terms between branches give 69% of the mean. From 300 to 600 K the mean goes as T to the power −0.21, where particles with a classical heat capacity would give −1. The value at 50 K hangs on few modes, and is the least sure.

With the heat capacity C, the mean conductivity gives the diffusivity κ/C, which sets how fast a change of temperature spreads, and the effusivity √(κC), which sets how much heat a surface takes up.

| T (K) | κ (W/(m K)) | C (MJ/(m³ K)) | Diffusivity (mm²/s) | Effusivity (W √s/(m² K)) |
| --- | --- | --- | --- | --- |
| 100 | 0.511 | 0.893 | 0.572 | 680 |
| 300 | 0.384 | 1.28 | 0.300 | 700 |
| 600 | 0.331 | 1.34 | 0.248 | 670 |

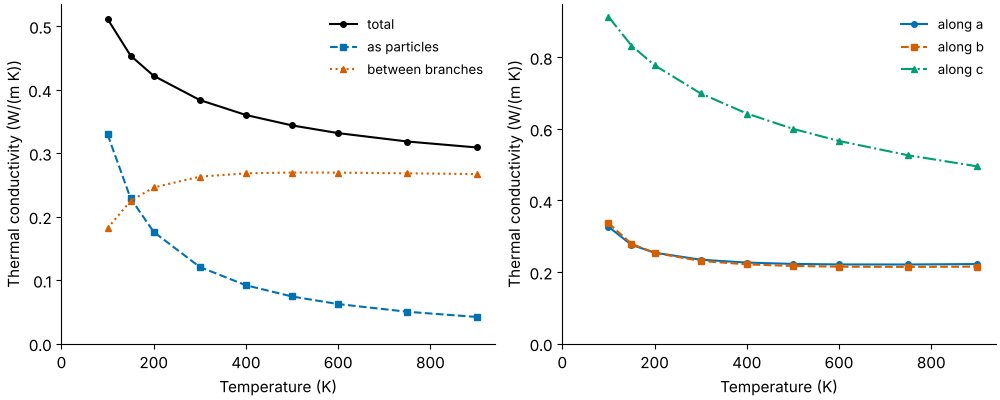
The lattice's thermal conductivity of S14, from the first run (on a mesh, with Lorentzian lines), as the mean over directions with its two parts (left), and in total along the conventional cell's axes (right).

#### Which phonons carry it

| Frequency (THz) | Particle conductivity at 300 K (mW/(m K)) |
| --- | --- |
| 0.00 to 0.63 | 50.3 |
| 0.63 to 1.26 | 14.0 |
| 1.26 to 1.89 | 7.0 |
| 1.89 to 2.52 | 5.8 |
| 2.52 to 3.15 | 15.4 |
| 3.15 to 3.78 | 6.2 |
| 3.78 to 4.41 | 4.6 |
| 4.41 to 5.04 | 1.9 |
| 5.04 to 5.67 | 1.2 |
| 5.67 to 6.30 | 1.3 |
| 6.30 to 6.93 | 5.3 |
| 6.93 to 7.56 | 2.5 |
| 7.56 to 8.19 | 0.2 |
| 8.19 to 8.82 | 2.6 |
| 8.82 to 9.45 | 1.8 |
| 9.45 to 10.08 | 0.5 |
| 10.08 to 10.71 | 0.1 |
| 10.71 to 11.34 | 0.0 |
| 11.34 to 11.97 | 0.0 |
| 11.97 to 12.60 | 0.0 |

| Mean free path up to (nm) | Share of the particle conductivity |
| --- | --- |
| 0.12 | 0.6% |
| 0.24 | 3.1% |
| 0.48 | 12.0% |
| 0.96 | 26.8% |
| 1.9 | 40.0% |
| 3.9 | 56.1% |
| 7.7 | 67.7% |
| 15 | 72.5% |
| 31 | 77.9% |
| 62 | 90.7% |

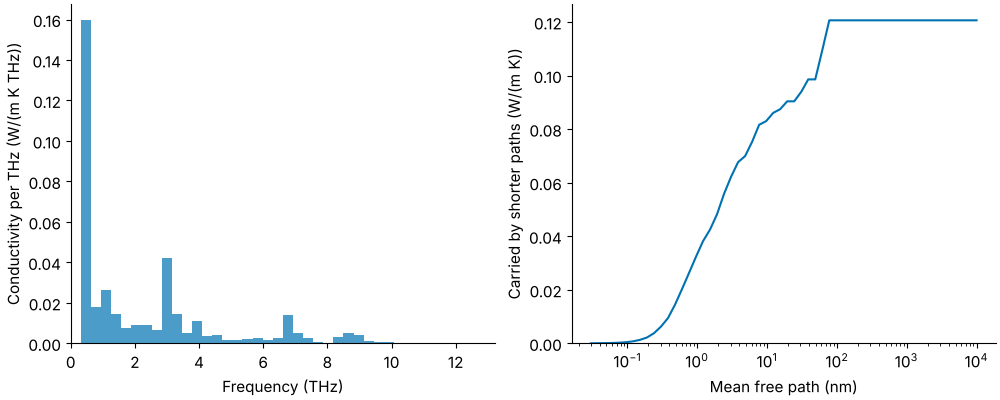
Which phonons of S14 carry the particle part of the conductivity at 300 K, by frequency (left) and accumulated over mean free path (right). Half of it comes from under 1.1 THz, and half from paths shorter than 2.8 nm.

Walls a distance L apart add a rate of about v/L to each mode. This is the mean conductivity with them, taking the terms between branches as unchanged, beside that of an isotopically pure crystal.

| T (K) | Large crystal | L = 10 nm | L = 30 nm | L = 100 nm | L = 1,000 nm | No isotopes |
| --- | --- | --- | --- | --- | --- | --- |
| 100 | 0.511 | 0.324 | 0.376 | 0.428 | 0.494 | 0.530 |
| 300 | 0.384 | 0.341 | 0.357 | 0.371 | 0.382 | 0.390 |
| 600 | 0.331 | 0.315 | 0.322 | 0.328 | 0.331 | 0.334 |

#### Convergence

At 300 K, as means over directions in W/(m K):

| Run | Wave vectors | Range of the constants (Å) | As particles | Between branches | Total |
| --- | --- | --- | --- | --- | --- |
| Main | 48 | 7.02 | 0.121 | 0.263 | 0.384 |
| Coarser mesh | 18 | 7.02 | 0.060 | 0.281 | 0.341 |
| Coarser mesh and shorter range | 18 | 5.75 | 0.064 | 0.281 | 0.345 |

The runs' differences give an error bar on the mean at 300 K. Where the finer mesh gives more, what a mesh misses is taken to go as its spacing.

| Source | Arithmetic | Change (W/(m K)) |
| --- | --- | --- |
| Mesh, carried on to an endless one | (0.384 − 0.341)/(∛(48/18) − 1) | 0.111 |
| Range of the constants | 0.345 − 0.341 | 0.004 |

The root of the sum of their squares is 0.111 W/(m K).

A finite mesh misses the longest sound waves, and relaxation times treat collisions that keep the crystal momentum as if they resisted the flow. Both tend to make the value too low, and leaving out four-phonon scattering and defects makes it too high.

### The polymorph's values

At 300 K the mean is 0.38 ± 0.11 W/(m K). That bar is the mean's alone, and covers the mesh and the range of the third-order constants, but those constants weren't tested against DFT for S14. It doesn't cover the harmonic supercell's size, four-phonon scattering, the shift of frequencies with temperature or defects, which may matter more.

At 300 K S14 conducts 0.234, 0.231 and 0.699 W/(m K) along its conventional axes a, b and c. Half of its particle part comes from mean free paths under 2.8 nm, and grains of 30 nm would bring the mean down to 0.357 W/(m K).

In S14 a coarser mesh changes the value at 300 K by −11%, so it isn't converged to better than that. For Li in S14 41% of the rms force isn't harmonic at 300 K, so that element's motion is rough from there. No separate long-range electric term is added to the phonons, so the splitting of longitudinal from transverse optical modes is missing at Γ and rough near it. The values are for a perfect crystal, and assume that the phase survives at each temperature.



## Inelastic neutron scattering of polymorph S14

The phonons here are calculated in the learned interatomic potential that was used for the structure search.

A neutron that creates a phonon loses that phonon's energy, so the scattering at each momentum transfer Q maps the spectrum. For one mode of angular frequency ω and eigenvector e, the strength is |Σ b·exp(−Q·U·Q/2)·(Q·e)/√m|²·(n + 1)·ħ/(2ω). Σ runs over the primitive cell's N atoms, b is the natural element's coherent scattering length in pymatgen's table, U the atom's mean square displacement, m its mass and n the mode's occupation. The dynamical matrix is taken at Q with the atoms' positions in its phases, so e already holds the phase factor through which the atoms interfere. S(Q, E) is the sum of the strengths in an energy bin, averaged over the directions of Q, and divided by N and by the bin's width. Modes under 0.1 THz are left out.

### Polymorph S14

The phonons are the learned potential's, from a supercell of 1344 atoms. In each of 40 shells of Q, 0.25 1/Å thick, 100 vectors were drawn at random. The table gives S(Q, E) in thousandths of fm² per meV and atom, averaged over ranges of Q in 1/Å. Empty rows are skipped. Below the optical modes the scattering comes from few of the vectors, and is the least sure. Warming fills the low modes, but its thermal factor also weakens every one-phonon line, so the warm spectrum can lie under the cold one at high energies.

| Energy (meV) | 20 K, Q 0 to 2 | 20 K, Q 2 to 4 | 20 K, Q 4 to 6 | 20 K, Q 6 to 8 | 20 K, Q 8 to 10 | 300 K, Q 2 to 10 |
| --- | --- | --- | --- | --- | --- | --- |
| 0.0 to 1.4 | 1.1 | 36.2 | 57.1 | 81.2 | 113.3 | 468.1 |
| 1.4 to 2.7 | 5.9 | 85.0 | 178.8 | 334.8 | 485.5 | 1062.9 |
| 2.7 to 4.1 | 12.2 | 130.3 | 293.5 | 493.5 | 787.7 | 1078.8 |
| 4.1 to 5.4 | 8.9 | 91.5 | 219.4 | 387.6 | 597.6 | 742.6 |
| 5.4 to 6.8 | 7.6 | 78.9 | 193.0 | 330.8 | 516.3 | 562.9 |
| 6.8 to 8.1 | 8.2 | 81.6 | 199.5 | 349.6 | 539.9 | 509.8 |
| 8.1 to 9.5 | 9.6 | 99.1 | 231.2 | 426.6 | 649.5 | 566.6 |
| 9.5 to 10.8 | 8.0 | 80.0 | 189.7 | 346.2 | 534.5 | 418.6 |
| 10.8 to 12.2 | 4.6 | 46.1 | 111.0 | 200.5 | 309.2 | 219.6 |
| 12.2 to 13.5 | 3.2 | 36.4 | 86.4 | 160.2 | 254.6 | 174.2 |
| 13.5 to 14.9 | 5.5 | 56.3 | 143.5 | 250.5 | 379.7 | 221.9 |
| 14.9 to 16.2 | 5.1 | 49.2 | 121.4 | 216.2 | 322.1 | 190.2 |
| 16.2 to 17.6 | 3.8 | 27.5 | 71.1 | 127.4 | 187.5 | 94.7 |
| 17.6 to 19.0 | 4.3 | 27.2 | 73.3 | 133.7 | 202.9 | 101.0 |
| 19.0 to 20.3 | 3.9 | 22.7 | 59.3 | 108.7 | 154.5 | 75.6 |
| 20.3 to 21.7 | 3.6 | 19.0 | 49.8 | 90.0 | 135.2 | 62.4 |
| 21.7 to 23.0 | 3.2 | 15.2 | 40.8 | 71.8 | 106.1 | 46.7 |
| 23.0 to 24.4 | 2.3 | 12.1 | 31.2 | 57.7 | 87.5 | 40.7 |
| 24.4 to 25.7 | 3.4 | 17.9 | 49.2 | 90.3 | 135.9 | 54.7 |
| 25.7 to 27.1 | 3.8 | 20.2 | 57.0 | 101.7 | 148.4 | 61.8 |
| 27.1 to 28.4 | 1.3 | 5.7 | 15.9 | 32.4 | 42.9 | 20.3 |
| 28.4 to 29.8 | 1.7 | 9.2 | 23.8 | 42.8 | 65.4 | 23.8 |
| 29.8 to 31.1 | 2.6 | 10.5 | 32.0 | 63.6 | 92.2 | 36.6 |
| 31.1 to 32.5 | 1.7 | 7.7 | 21.8 | 40.0 | 58.1 | 20.0 |
| 32.5 to 33.8 | 0.8 | 3.2 | 8.6 | 18.1 | 23.9 | 8.7 |
| 33.8 to 35.2 | 1.8 | 5.7 | 19.0 | 35.8 | 48.0 | 19.4 |
| 35.2 to 36.6 | 1.1 | 4.0 | 13.2 | 23.0 | 35.7 | 13.2 |
| 36.6 to 37.9 | 1.3 | 7.2 | 20.4 | 35.7 | 50.8 | 18.1 |
| 37.9 to 39.3 | 2.2 | 8.5 | 27.0 | 48.0 | 68.1 | 26.9 |
| 39.3 to 40.6 | 1.8 | 7.1 | 21.1 | 39.6 | 57.2 | 21.5 |
| 40.6 to 42.0 | 0.7 | 3.4 | 10.3 | 17.4 | 26.2 | 9.1 |
| 42.0 to 43.3 | 0.4 | 2.9 | 5.9 | 10.0 | 14.7 | 3.7 |
| 43.3 to 44.7 | 0.0 | 0.5 | 1.0 | 1.6 | 1.8 | 0.4 |
| 44.7 to 46.0 | 0.1 | 1.0 | 1.9 | 3.1 | 4.8 | 0.7 |
| 46.0 to 47.4 | 0.1 | 1.3 | 2.6 | 3.8 | 5.5 | 1.0 |
| 51.5 to 52.8 | 0.1 | 1.1 | 2.0 | 3.4 | 4.4 | 0.6 |

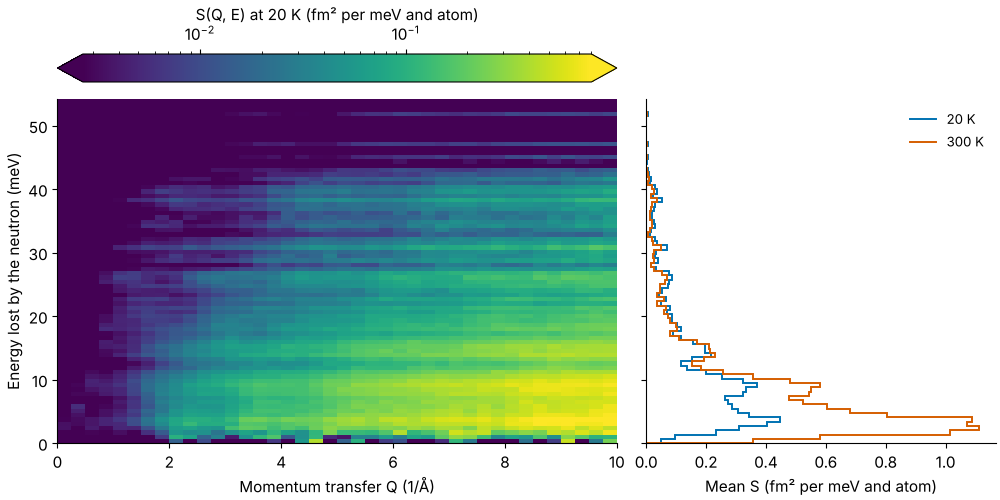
The coherent one-phonon scattering by a powder of S14 at 20 K (left, on a logarithmic scale), and its mean over Q from 2 to 10 1/Å at two temperatures (right). The speckle comes from sampling 100 vectors in each shell of Q.

These are the peaks of the mean spectrum at 20 K. A peak is a bin, 0.68 meV wide, that stands over three combined standard errors above the dip between it and any higher one. The search starts after the first bin that lies wholly above 0.1 THz, and at most the ten highest are listed.

| Energy (meV) | THz | S (fm² per meV and atom) | Standard error of S over ten batches of directions |
| --- | --- | --- | --- |
| 3.7 | 0.90 | 0.4479 | ±0.0072 |
| 9.1 | 2.21 | 0.3699 | ±0.0028 |
| 13.9 | 3.36 | 0.2175 | ±0.0023 |
| 17.9 | 4.34 | 0.1151 | ±0.0013 |
| 21.3 | 5.16 | 0.0791 | ±0.0010 |
| 22.7 | 5.48 | 0.0673 | ±0.0010 |
| 26.1 | 6.30 | 0.0874 | ±0.0013 |
| 28.8 | 6.96 | 0.0396 | ±0.0013 |
| 30.8 | 7.45 | 0.0680 | ±0.0014 |
| 38.2 | 9.25 | 0.0520 | ±0.0014 |

### Limits

As a test, six supercells were drawn from the harmonic phonons' own distribution of displacements, with zero-point motion. This is the rms force that the harmonic constants miss in them, as a share of the whole, at the first of 100, 300 and 600 K where it passes 40%. The test's supercell is smaller than the phonons', and has harmonic constants of its own. A large share need not shift an element's mean frequency much.

| T (K) | All atoms of S14 | Li | Cl | Ge | Se | Y | La |
| --- | --- | --- | --- | --- | --- | --- | --- |
| 300 | 23% | 41% | 40% | 20% | 22% | 23% | 32% |

The bars cover the sampling alone. Incoherent scattering, absorption, scattering by several phonons and the modes' widths are left out, as is which Q and E an instrument can reach. For Li in S14 41% of the rms force isn't harmonic at 300 K, so that element's motion is rough from there. No separate long-range electric term is added to the phonons, so the splitting of longitudinal from transverse optical modes is missing at Γ and rough near it.

## Powder patterns and thermal motion of polymorph S14

DFT here is VASP in r²SCAN+rVV10.

The phonons here are calculated in the learned interatomic potential that was used for the structure search.

A powder pattern is how a laboratory would recognise the phase. The lines' places follow from the cell by Bragg's law, λ = 2d sin θ, and their strengths from the structure factor F = Σ f·exp(−2π² g·U·g)·exp(2πi g·r), summed over the atoms. Here g is the reciprocal vector of length 1/d, r an atom's place, U its tensor of mean square displacements, and f its scattering strength. For X-rays f starts at the atomic number and falls with sin θ/λ, and for neutrons it's a fixed length, which doesn't grow with the atomic number. Both come from standard tables for neutral, natural atoms. The wavelength is set to λ = 1.5406 Å (copper Kα₁) throughout.

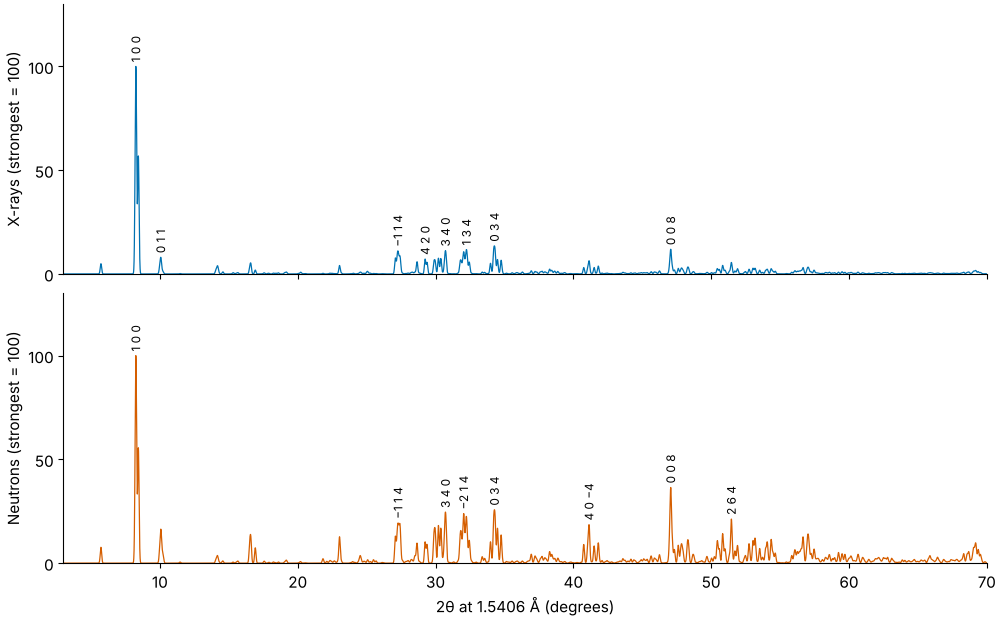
The calculated powder pattern of S14, for X-rays (top) and neutrons (bottom). Lines are given a full width of 0.12°, and some strong peaks are labelled, in the conventional cell of S14, by the reflection that adds the most at their top.

### Polymorph S14

DFT's static cell, in P1, has a = 12.131, b = 12.141 and c = 15.373 Å, with α = 89.9°, β = 89.3° and γ = 61.6°. The thermal strain comes from the learned potential's phonons in twelve strained cells. To first order it is the elastic compliance times Σ E·γ/V, where E is a mode's energy with its zero-point part, γ its Grüneisen tensor and V the volume. At 300 K that gives 0.67%, 0.08% and 0.40% along a, b and c. The cell then has a = 12.212, b = 12.152 and c = 15.434 Å, with α = 89.8°, β = 89.4° and γ = 61.5°, which is 1.0% larger in volume. The fractional coordinates are left as DFT's.

#### Thermal motion

An atom of mass m has U = Σ E·e·e*/(m·ω²), averaged over the mesh's wave vectors and summed over the branches, where E is a mode's energy with its zero-point part and e the atom's part of its eigenvector. These come from the learned potential's harmonic phonons, on a mesh of 8×8×6. A finite mesh misses a little of the longest waves' motion. At 300 K the distinct sites have the following, in Å², with B = 8π²U for the mean.

| Element and Wyckoff letter | x | y | z | Least U | Middle | Greatest | Mean U | B |
| --- | --- | --- | --- | --- | --- | --- | --- | --- |
| Li a | 0.9923 | 0.8088 | 0.6845 | 0.0452 | 0.0497 | 0.0864 | 0.0604 | 4.77 |
| Li a | 0.8632 | 0.1821 | 0.6605 | 0.0279 | 0.0365 | 0.1317 | 0.0654 | 5.16 |
| Li a | 0.7356 | 0.5981 | 0.5732 | 0.0211 | 0.0349 | 0.1589 | 0.0716 | 5.66 |
| Li a | 0.9242 | 0.9724 | 0.5284 | 0.0321 | 0.0467 | 0.0843 | 0.0544 | 4.29 |
| Cl a | 0.8272 | 0.0076 | 0.6620 | 0.0176 | 0.0325 | 0.1060 | 0.0520 | 4.11 |
| Cl a | 0.1270 | 0.8308 | 0.5733 | 0.0150 | 0.0276 | 0.0767 | 0.0398 | 3.14 |
| Cl a | 0.9597 | 0.1412 | 0.5068 | 0.0170 | 0.0358 | 0.1006 | 0.0512 | 4.04 |
| Cl a | 0.0533 | 0.0894 | 0.7325 | 0.0182 | 0.0293 | 0.1224 | 0.0566 | 4.47 |
| Ge a | 0.4649 | 0.9961 | 0.4465 | 0.0088 | 0.0122 | 0.0179 | 0.0130 | 1.02 |
| Ge a | 0.4857 | 0.9900 | 0.6959 | 0.0088 | 0.0121 | 0.0186 | 0.0132 | 1.04 |
| Ge a | 0.0004 | 0.5237 | 0.4486 | 0.0095 | 0.0113 | 0.0176 | 0.0128 | 1.01 |
| Ge a | 0.0061 | 0.5143 | 0.7020 | 0.0089 | 0.0117 | 0.0165 | 0.0124 | 0.98 |
| Ge a | 0.5204 | 0.4739 | 0.1968 | 0.0094 | 0.0104 | 0.0172 | 0.0123 | 0.97 |
| Ge a | 0.5332 | 0.4614 | 0.4454 | 0.0091 | 0.0115 | 0.0158 | 0.0122 | 0.96 |
| Ge a | 0.4779 | 0.9931 | 0.9471 | 0.0088 | 0.0097 | 0.0164 | 0.0116 | 0.92 |
| Ge a | 0.4720 | 0.9952 | 0.1963 | 0.0088 | 0.0098 | 0.0173 | 0.0119 | 0.94 |
| Ge a | 0.9976 | 0.5204 | 0.9504 | 0.0087 | 0.0097 | 0.0160 | 0.0115 | 0.90 |
| Ge a | 0.9942 | 0.5231 | 0.1993 | 0.0087 | 0.0097 | 0.0166 | 0.0117 | 0.92 |
| Ge a | 0.5343 | 0.4589 | 0.6993 | 0.0093 | 0.0108 | 0.0149 | 0.0117 | 0.92 |
| Ge a | 0.5228 | 0.4732 | 0.9495 | 0.0094 | 0.0101 | 0.0171 | 0.0122 | 0.96 |
| Se a | 0.0259 | 0.3816 | 0.8271 | 0.0097 | 0.0138 | 0.0188 | 0.0141 | 1.12 |
| Se a | 0.5816 | 0.0227 | 0.5646 | 0.0107 | 0.0160 | 0.0374 | 0.0214 | 1.69 |
| Se a | 0.4025 | 0.6024 | 0.0732 | 0.0097 | 0.0154 | 0.0356 | 0.0202 | 1.60 |
| Se a | 0.4070 | 0.5968 | 0.3253 | 0.0098 | 0.0137 | 0.0222 | 0.0153 | 1.20 |
| Se a | 0.6165 | 0.9649 | 0.8208 | 0.0097 | 0.0141 | 0.0187 | 0.0142 | 1.12 |
| Se a | 0.0247 | 0.3848 | 0.5763 | 0.0093 | 0.0149 | 0.0234 | 0.0159 | 1.25 |
| Se a | 0.2894 | 0.1717 | 0.7065 | 0.0118 | 0.0142 | 0.0154 | 0.0138 | 1.09 |
| Se a | 0.2698 | 0.1790 | 0.4440 | 0.0118 | 0.0134 | 0.0178 | 0.0143 | 1.13 |
| Se a | 0.4137 | 0.8364 | 0.4552 | 0.0118 | 0.0155 | 0.0408 | 0.0227 | 1.79 |
| Se a | 0.2814 | 0.1803 | 0.1987 | 0.0110 | 0.0147 | 0.0191 | 0.0149 | 1.18 |
| Se a | 0.7338 | 0.4371 | 0.6953 | 0.0117 | 0.0139 | 0.0231 | 0.0162 | 1.28 |
| Se a | 0.7247 | 0.4531 | 0.4483 | 0.0122 | 0.0140 | 0.0302 | 0.0188 | 1.49 |
| Se a | 0.5291 | 0.2715 | 0.7157 | 0.0120 | 0.0139 | 0.0173 | 0.0144 | 1.14 |
| Se a | 0.5312 | 0.2714 | 0.4291 | 0.0121 | 0.0146 | 0.0185 | 0.0151 | 1.19 |
| Se a | 0.1807 | 0.5451 | 0.4470 | 0.0127 | 0.0145 | 0.0191 | 0.0154 | 1.22 |
| Se a | 0.1718 | 0.5513 | 0.1992 | 0.0126 | 0.0133 | 0.0171 | 0.0143 | 1.13 |
| Se a | 0.8300 | 0.7058 | 0.6941 | 0.0122 | 0.0151 | 0.0232 | 0.0169 | 1.33 |
| Se a | 0.8188 | 0.7106 | 0.4554 | 0.0124 | 0.0166 | 0.0225 | 0.0171 | 1.35 |
| Se a | 0.0230 | 0.3870 | 0.3242 | 0.0096 | 0.0148 | 0.0187 | 0.0144 | 1.13 |
| Se a | 0.6114 | 0.9665 | 0.0722 | 0.0098 | 0.0143 | 0.0230 | 0.0157 | 1.24 |
| Se a | 0.4045 | 0.5628 | 0.5743 | 0.0101 | 0.0136 | 0.0160 | 0.0132 | 1.04 |
| Se a | 0.4150 | 0.5978 | 0.8209 | 0.0097 | 0.0134 | 0.0204 | 0.0145 | 1.15 |
| Se a | 0.4376 | 0.8232 | 0.1956 | 0.0127 | 0.0144 | 0.0161 | 0.0144 | 1.14 |
| Se a | 0.0270 | 0.3839 | 0.0749 | 0.0096 | 0.0138 | 0.0177 | 0.0137 | 1.08 |
| Se a | 0.6032 | 0.9689 | 0.3238 | 0.0097 | 0.0149 | 0.0179 | 0.0142 | 1.12 |
| Se a | 0.2861 | 0.1774 | 0.9505 | 0.0109 | 0.0142 | 0.0182 | 0.0144 | 1.14 |
| Se a | 0.4438 | 0.8207 | 0.9481 | 0.0123 | 0.0144 | 0.0159 | 0.0142 | 1.12 |
| Se a | 0.4422 | 0.8246 | 0.6854 | 0.0116 | 0.0150 | 0.0486 | 0.0250 | 1.98 |
| Se a | 0.7123 | 0.4715 | 0.1948 | 0.0124 | 0.0130 | 0.0171 | 0.0142 | 1.12 |
| Se a | 0.7163 | 0.4674 | 0.9522 | 0.0121 | 0.0131 | 0.0169 | 0.0140 | 1.11 |
| Se a | 0.5084 | 0.2877 | 0.1942 | 0.0117 | 0.0121 | 0.0165 | 0.0134 | 1.06 |
| Se a | 0.5104 | 0.2875 | 0.9516 | 0.0117 | 0.0120 | 0.0162 | 0.0133 | 1.05 |
| Se a | 0.1742 | 0.5502 | 0.9498 | 0.0124 | 0.0131 | 0.0166 | 0.0140 | 1.11 |
| Se a | 0.1817 | 0.5453 | 0.7041 | 0.0123 | 0.0140 | 0.0194 | 0.0152 | 1.20 |
| Se a | 0.8085 | 0.7099 | 0.1960 | 0.0106 | 0.0143 | 0.0163 | 0.0137 | 1.08 |
| Se a | 0.8124 | 0.7079 | 0.9505 | 0.0105 | 0.0143 | 0.0159 | 0.0136 | 1.07 |
| Y a | 0.3058 | 0.3506 | 0.3202 | 0.0079 | 0.0146 | 0.0214 | 0.0146 | 1.16 |
| Y a | 0.6391 | 0.6797 | 0.0733 | 0.0085 | 0.0156 | 0.0178 | 0.0140 | 1.10 |
| Y a | 0.3100 | 0.3479 | 0.8289 | 0.0079 | 0.0142 | 0.0186 | 0.0136 | 1.07 |
| Y a | 0.3044 | 0.3521 | 0.0743 | 0.0078 | 0.0136 | 0.0254 | 0.0156 | 1.23 |
| La a | 0.6357 | 0.6787 | 0.3339 | 0.0095 | 0.0127 | 0.0150 | 0.0124 | 0.98 |
| La a | 0.3383 | 0.3320 | 0.5728 | 0.0075 | 0.0128 | 0.0273 | 0.0159 | 1.25 |
| La a | 0.1936 | 0.0230 | 0.5851 | 0.0159 | 0.0180 | 0.0229 | 0.0189 | 1.50 |
| La a | 0.6474 | 0.6704 | 0.8138 | 0.0093 | 0.0123 | 0.0153 | 0.0123 | 0.97 |

| T (K) | Mean U of Li | Mean U of Cl | Mean U of Ge | Mean U of Se | Mean U of Y | Mean U of La |
| --- | --- | --- | --- | --- | --- | --- |
| 0 | 0.0130 | 0.0055 | 0.0018 | 0.0022 | 0.0019 | 0.0016 |
| 100 | 0.0251 | 0.0176 | 0.0045 | 0.0056 | 0.0052 | 0.0052 |
| 200 | 0.0434 | 0.0336 | 0.0083 | 0.0105 | 0.0098 | 0.0100 |
| 300 | 0.0629 | 0.0499 | 0.0122 | 0.0156 | 0.0144 | 0.0149 |
| 400 | 0.0828 | 0.0663 | 0.0162 | 0.0207 | 0.0192 | 0.0198 |
| 600 | 0.1231 | 0.0992 | 0.0241 | 0.0309 | 0.0287 | 0.0296 |
| 900 | 0.1838 | 0.1487 | 0.0361 | 0.0462 | 0.0429 | 0.0444 |

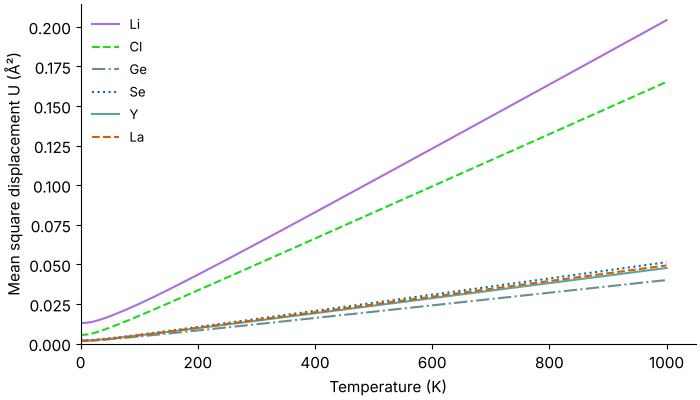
The harmonic mean square displacement along one direction in S14, averaged over directions and over each element's atoms. What remains at 0 K is zero-point motion.

#### The strongest X-ray line, worked through

For 1 0 0, d = 10.7266 Å, so 2θ = 8.24° and sin θ/λ = 0.0466 per Å. Each element's sum is over its atoms in the calculated cell of 64, and holds their phases and thermal factors.

| Element | f (electrons) | Sum, real part | Imaginary part |
| --- | --- | --- | --- |
| Li | 2.74 | 2.432 | −2.229 |
| Cl | 16.57 | 3.057 | −0.091 |
| Ge | 31.37 | −3.872 | −0.079 |
| Se | 33.37 | −8.237 | 1.451 |
| Y | 37.97 | −1.684 | 2.039 |
| La | 55.56 | −1.434 | 0.233 |

Adding f times each sum gives |F| = 499.5 electrons. The line's strength is |F|² times the number of equivalent reflections, 2, times the Lorentz and polarisation factor (1 + cos²2θ)/(sin²θ·cos θ) = 384.8. Neutrons have the same form without the factor 1 + cos²2θ.

#### Lines

From 2θ = 3.1° to 70°, 305 distinct reflections reach 1% of the strongest for X-rays or for neutrons. These are the 150 strongest. Reflections that overlap are listed apart.

| h k l | d (Å) | 2θ (°) | Equivalents | X-ray F (electrons) | X-ray strength (strongest = 100) | Neutron F (fm) | Neutron strength (strongest = 100) |
| --- | --- | --- | --- | --- | --- | --- | --- |
| 0 0 1 | 15.4331 | 5.72 | 2 | 99.7 | 8.3 | 25.5 | 12.7 |
| 1 0 0 | 10.7266 | 8.24 | 2 | 499.5 | 100.0 | 102.7 | 100.0 |
| 0 1 0 | 10.6740 | 8.28 | 2 | 451.2 | 80.8 | 92.1 | 79.7 |
| 1 1 0 | 10.4714 | 8.44 | 2 | 497.5 | 94.5 | 100.8 | 91.8 |
| 1 0 1 | 8.8494 | 9.99 | 2 | 130.1 | 4.6 | 36.6 | 8.6 |
| 0 1 −1 | 8.7884 | 10.06 | 2 | 131.9 | 4.7 | 38.0 | 9.2 |
| 0 1 1 | 8.7693 | 10.08 | 2 | 139.5 | 5.2 | 40.8 | 10.6 |
| 1 0 −1 | 8.7673 | 10.08 | 2 | 91.7 | 2.2 | 27.1 | 4.7 |
| 1 1 1 | 8.6952 | 10.16 | 2 | 75.9 | 1.5 | 28.9 | 5.2 |
| 1 1 −1 | 8.6353 | 10.24 | 2 | 69.3 | 1.2 | 27.8 | 4.8 |
| 2 0 0 | 5.3633 | 16.52 | 2 | 206.0 | 4.2 | 74.6 | 13.3 |
| 0 2 0 | 5.3370 | 16.60 | 2 | 278.7 | 7.5 | 87.0 | 17.9 |
| 2 2 0 | 5.2357 | 16.92 | 2 | 183.2 | 3.1 | 73.4 | 12.3 |
| 0 0 4 | 3.8583 | 23.03 | 2 | 357.2 | 6.3 | 128.6 | 20.7 |
| 1 −1 4 | 3.2898 | 27.08 | 2 | 594.2 | 12.4 | 150.1 | 20.6 |
| 2 1 4 | 3.2761 | 27.20 | 2 | 420.4 | 6.1 | 110.4 | 11.1 |
| −1 1 4 | 3.2688 | 27.26 | 2 | 594.8 | 12.2 | 144.5 | 18.9 |
| 1 2 4 | 3.2612 | 27.32 | 2 | 451.3 | 7.0 | 129.9 | 15.2 |
| 1 2 −4 | 3.2524 | 27.40 | 2 | 462.6 | 7.3 | 133.1 | 15.9 |
| 2 1 −4 | 3.2467 | 27.45 | 2 | 462.3 | 7.3 | 131.8 | 15.5 |
| 0 2 −4 | 3.1302 | 28.49 | 2 | 159.5 | 0.8 | 72.9 | 4.4 |
| 2 0 −4 | 3.1174 | 28.61 | 2 | 199.6 | 1.2 | 60.4 | 3.0 |
| 2 −2 0 | 3.1119 | 28.66 | 2 | 537.6 | 9.0 | 129.7 | 13.8 |
| 4 2 0 | 3.0517 | 29.24 | 2 | 628.9 | 11.8 | 143.0 | 16.2 |
| 2 4 0 | 3.0371 | 29.38 | 2 | 556.8 | 9.1 | 136.6 | 14.6 |
| 3 −1 0 | 2.9875 | 29.88 | 2 | 551.0 | 8.6 | 156.1 | 18.5 |
| 1 −3 0 | 2.9784 | 29.98 | 2 | 545.8 | 8.4 | 166.8 | 21.0 |
| 4 1 0 | 2.9560 | 30.21 | 2 | 666.8 | 12.3 | 197.1 | 28.9 |
| 1 4 0 | 2.9395 | 30.38 | 2 | 667.0 | 12.2 | 193.2 | 27.5 |
| 4 3 0 | 2.9127 | 30.67 | 2 | 643.2 | 11.1 | 186.6 | 25.2 |
| 3 4 0 | 2.9053 | 30.75 | 2 | 718.1 | 13.8 | 203.9 | 29.9 |
| 2 −1 4 | 2.8134 | 31.78 | 2 | 558.5 | 7.8 | 155.4 | 16.4 |
| 1 −2 4 | 2.8065 | 31.86 | 2 | 557.4 | 7.7 | 167.2 | 18.8 |
| 3 1 4 | 2.7973 | 31.97 | 2 | 513.6 | 6.5 | 133.9 | 12.0 |
| −1 2 4 | 2.7910 | 32.04 | 2 | 531.2 | 6.9 | 152.9 | 15.6 |
| −2 1 4 | 2.7898 | 32.06 | 2 | 575.0 | 8.1 | 168.5 | 18.9 |
| 3 2 4 | 2.7821 | 32.15 | 2 | 419.3 | 4.3 | 108.0 | 7.7 |
| 1 3 4 | 2.7770 | 32.21 | 2 | 557.9 | 7.5 | 153.2 | 15.5 |
| 1 3 −4 | 2.7740 | 32.24 | 2 | 507.1 | 6.2 | 139.5 | 12.8 |
| 2 3 4 | 2.7711 | 32.28 | 2 | 403.1 | 3.9 | 95.8 | 6.0 |
| 3 1 −4 | 2.7686 | 32.31 | 2 | 468.5 | 5.3 | 114.2 | 8.6 |
| 2 3 −4 | 2.7580 | 32.44 | 2 | 442.2 | 4.7 | 115.7 | 8.7 |
| 3 2 −4 | 2.7563 | 32.46 | 2 | 425.3 | 4.3 | 110.4 | 7.9 |
| 4 0 0 | 2.6816 | 33.39 | 2 | 259.0 | 1.5 | 90.3 | 5.0 |
| 3 0 4 | 2.6357 | 33.99 | 2 | 627.3 | 8.5 | 167.7 | 16.8 |
| 0 3 −4 | 2.6186 | 34.21 | 2 | 718.4 | 10.9 | 170.9 | 17.2 |
| 4 4 0 | 2.6179 | 34.22 | 2 | 489.9 | 5.1 | 144.8 | 12.4 |
| 0 3 4 | 2.6126 | 34.30 | 2 | 704.9 | 10.5 | 180.2 | 19.1 |
| 3 0 −4 | 2.6096 | 34.34 | 2 | 631.1 | 8.4 | 168.6 | 16.7 |
| 3 3 4 | 2.5981 | 34.49 | 2 | 736.8 | 11.3 | 216.5 | 27.2 |
| 3 3 −4 | 2.5789 | 34.76 | 2 | 704.4 | 10.2 | 190.6 | 20.8 |
| 2 −2 4 | 2.4307 | 36.95 | 2 | 364.2 | 2.4 | 109.6 | 6.1 |
| −2 2 4 | 2.4138 | 37.22 | 2 | 321.5 | 1.8 | 99.6 | 5.0 |
| 4 −1 0 | 2.3490 | 38.29 | 2 | 436.0 | 3.2 | 118.4 | 6.7 |
| 1 −4 0 | 2.3407 | 38.43 | 2 | 394.0 | 2.6 | 107.9 | 5.6 |
| 4 0 4 | 2.2124 | 40.75 | 2 | 595.7 | 5.1 | 185.9 | 14.8 |
| 0 4 −4 | 2.1971 | 41.05 | 2 | 541.7 | 4.2 | 170.5 | 12.3 |
| 0 4 4 | 2.1923 | 41.14 | 2 | 558.2 | 4.4 | 177.5 | 13.3 |
| 4 0 −4 | 2.1918 | 41.15 | 2 | 608.1 | 5.2 | 185.6 | 14.5 |
| 4 4 4 | 2.1738 | 41.51 | 2 | 607.6 | 5.1 | 180.8 | 13.6 |
| 4 4 −4 | 2.1588 | 41.81 | 2 | 620.9 | 5.3 | 185.0 | 14.0 |
| 5 4 4 | 1.9765 | 45.87 | 2 | 360.3 | 1.4 | 102.5 | 3.7 |
| 5 4 −4 | 1.9616 | 46.24 | 2 | 354.4 | 1.4 | 107.7 | 4.0 |
| 5 −1 0 | 1.9324 | 46.98 | 2 | 682.3 | 4.9 | 214.4 | 15.4 |
| 0 0 8 | 1.9291 | 47.07 | 2 | 1304.1 | 17.7 | 402.2 | 54.0 |
| 1 −5 0 | 1.9250 | 47.18 | 2 | 682.1 | 4.8 | 217.5 | 15.7 |
| 6 1 0 | 1.9189 | 47.33 | 2 | 516.8 | 2.8 | 168.4 | 9.4 |
| 1 6 0 | 1.9084 | 47.61 | 2 | 654.3 | 4.4 | 204.4 | 13.7 |
| 1 0 8 | 1.9020 | 47.78 | 2 | 434.2 | 1.9 | 140.8 | 6.5 |
| 1 1 8 | 1.8997 | 47.84 | 2 | 405.2 | 1.7 | 127.7 | 5.3 |
| 0 1 −8 | 1.8992 | 47.86 | 2 | 337.6 | 1.1 | 103.4 | 3.5 |
| 0 1 8 | 1.8976 | 47.90 | 2 | 378.0 | 1.4 | 122.5 | 4.9 |
| 1 1 −8 | 1.8947 | 47.98 | 2 | 351.2 | 1.2 | 103.0 | 3.4 |
| 6 5 0 | 1.8836 | 48.28 | 2 | 590.9 | 3.4 | 197.8 | 12.5 |
| 5 6 0 | 1.8804 | 48.36 | 2 | 607.8 | 3.6 | 188.3 | 11.3 |
| 0 5 −4 | 1.8698 | 48.66 | 2 | 296.6 | 0.9 | 111.2 | 3.9 |
| 3 −3 4 | 1.8326 | 49.71 | 2 | 339.8 | 1.1 | 107.5 | 3.5 |
| −3 3 4 | 1.8218 | 50.03 | 2 | 330.3 | 1.0 | 106.1 | 3.4 |
| 4 −2 4 | 1.8078 | 50.44 | 2 | 613.0 | 3.3 | 203.7 | 12.3 |
| 6 3 4 | 1.8071 | 50.46 | 2 | 275.1 | 0.7 | 108.6 | 3.5 |
| 2 −4 4 | 1.8026 | 50.60 | 2 | 616.6 | 3.4 | 185.6 | 10.2 |
| −4 2 4 | 1.7952 | 50.82 | 2 | 587.7 | 3.0 | 190.9 | 10.7 |
| −2 4 4 | 1.7944 | 50.84 | 2 | 636.4 | 3.5 | 199.6 | 11.7 |
| 6 2 4 | 1.7894 | 51.00 | 2 | 480.1 | 2.0 | 167.6 | 8.2 |
| 6 0 0 | 1.7878 | 51.05 | 2 | 331.2 | 1.0 | 104.6 | 3.2 |
| 0 6 0 | 1.7790 | 51.32 | 2 | 440.8 | 1.7 | 136.7 | 5.4 |
| 2 6 4 | 1.7749 | 51.44 | 2 | 569.3 | 2.8 | 193.6 | 10.8 |
| 6 2 −4 | 1.7743 | 51.46 | 2 | 490.9 | 2.1 | 179.4 | 9.2 |
| 6 4 4 | 1.7742 | 51.47 | 2 | 478.5 | 1.9 | 145.2 | 6.1 |
| 2 6 −4 | 1.7733 | 51.49 | 2 | 580.3 | 2.9 | 192.4 | 10.6 |
| 4 6 4 | 1.7661 | 51.72 | 2 | 500.3 | 2.1 | 174.3 | 8.7 |
| 6 4 −4 | 1.7607 | 51.89 | 2 | 487.5 | 2.0 | 156.1 | 6.9 |
| 4 6 −4 | 1.7593 | 51.93 | 2 | 498.2 | 2.1 | 163.0 | 7.5 |
| 7 3 0 | 1.7420 | 52.49 | 2 | 467.8 | 1.8 | 138.7 | 5.4 |
| 5 −1 4 | 1.7343 | 52.74 | 2 | 537.7 | 2.3 | 194.7 | 10.5 |
| 3 7 0 | 1.7330 | 52.78 | 2 | 375.0 | 1.1 | 113.5 | 3.6 |
| 5 −2 0 | 1.7255 | 53.03 | 2 | 436.8 | 1.5 | 129.4 | 4.6 |
| 6 1 4 | 1.7252 | 53.04 | 2 | 392.9 | 1.2 | 127.0 | 4.4 |
| 1 −5 4 | 1.7252 | 53.04 | 2 | 435.4 | 1.5 | 165.0 | 7.4 |
| −5 1 4 | 1.7214 | 53.17 | 2 | 560.4 | 2.5 | 205.8 | 11.5 |
| −1 5 4 | 1.7198 | 53.22 | 2 | 468.7 | 1.7 | 169.9 | 7.8 |
| 6 1 −4 | 1.7112 | 53.51 | 2 | 380.0 | 1.1 | 117.0 | 3.7 |
| 1 6 −4 | 1.7111 | 53.51 | 2 | 340.9 | 0.9 | 123.4 | 4.1 |
| 1 6 4 | 1.7101 | 53.54 | 2 | 340.9 | 0.9 | 115.8 | 3.6 |
| 7 2 0 | 1.7047 | 53.73 | 2 | 364.4 | 1.0 | 117.2 | 3.7 |
| 6 5 4 | 1.6983 | 53.95 | 2 | 561.0 | 2.4 | 195.6 | 10.2 |
| 2 7 0 | 1.6952 | 54.05 | 2 | 383.1 | 1.1 | 131.3 | 4.6 |
| 5 6 4 | 1.6945 | 54.08 | 2 | 531.9 | 2.2 | 195.6 | 10.1 |
| 6 5 −4 | 1.6870 | 54.34 | 2 | 526.4 | 2.1 | 179.4 | 8.5 |
| 5 6 −4 | 1.6862 | 54.36 | 2 | 533.0 | 2.1 | 199.9 | 10.5 |
| 7 5 0 | 1.6829 | 54.48 | 2 | 491.5 | 1.8 | 160.2 | 6.7 |
| 5 7 0 | 1.6780 | 54.65 | 2 | 507.9 | 1.9 | 160.9 | 6.7 |
| 2 −2 8 | 1.6449 | 55.85 | 2 | 417.7 | 1.2 | 147.8 | 5.5 |
| 6 −1 0 | 1.6401 | 56.02 | 2 | 373.0 | 1.0 | 142.6 | 5.1 |
| 4 2 8 | 1.6380 | 56.10 | 2 | 492.3 | 1.7 | 159.1 | 6.3 |
| −2 2 8 | 1.6344 | 56.24 | 2 | 433.3 | 1.3 | 139.6 | 4.9 |
| 1 −6 0 | 1.6335 | 56.27 | 2 | 325.4 | 0.7 | 117.4 | 3.4 |
| 2 4 8 | 1.6306 | 56.38 | 2 | 396.8 | 1.1 | 123.2 | 3.8 |
| 3 −1 8 | 1.6273 | 56.51 | 2 | 387.2 | 1.0 | 124.6 | 3.8 |
| 2 4 −8 | 1.6262 | 56.55 | 2 | 456.4 | 1.4 | 153.4 | 5.8 |
| 4 2 −8 | 1.6233 | 56.66 | 2 | 488.7 | 1.6 | 153.9 | 5.8 |
| 4 1 8 | 1.6232 | 56.66 | 2 | 480.5 | 1.6 | 169.1 | 7.0 |
| 1 −3 8 | 1.6227 | 56.68 | 2 | 374.1 | 1.0 | 124.4 | 3.8 |
| 1 7 0 | 1.6215 | 56.73 | 2 | 361.8 | 0.9 | 119.8 | 3.5 |
| −1 3 8 | 1.6157 | 56.95 | 2 | 384.7 | 1.0 | 131.2 | 4.2 |
| 4 3 8 | 1.6150 | 56.98 | 2 | 458.6 | 1.4 | 142.3 | 4.9 |
| −3 1 8 | 1.6140 | 57.01 | 2 | 410.9 | 1.1 | 144.4 | 5.1 |
| 1 4 8 | 1.6130 | 57.05 | 2 | 500.8 | 1.7 | 173.4 | 7.3 |
| 1 4 −8 | 1.6127 | 57.06 | 2 | 433.7 | 1.3 | 142.9 | 5.0 |
| 3 4 8 | 1.6112 | 57.12 | 2 | 482.2 | 1.6 | 156.5 | 6.0 |
| 4 1 −8 | 1.6080 | 57.25 | 2 | 477.1 | 1.5 | 168.4 | 6.9 |
| 3 4 −8 | 1.6030 | 57.44 | 2 | 485.4 | 1.6 | 151.6 | 5.5 |
| 4 3 −8 | 1.6018 | 57.49 | 2 | 493.2 | 1.6 | 161.2 | 6.3 |
| 2 −5 4 | 1.5746 | 58.58 | 2 | 320.6 | 0.7 | 116.1 | 3.2 |
| 4 4 8 | 1.5586 | 59.24 | 2 | 431.3 | 1.2 | 171.8 | 6.8 |
| 2 7 −4 | 1.5517 | 59.53 | 2 | 334.2 | 0.7 | 119.3 | 3.2 |
| 4 4 −8 | 1.5475 | 59.70 | 2 | 361.1 | 0.8 | 142.1 | 4.6 |
| 3 −5 0 | 1.5378 | 60.12 | 2 | 302.2 | 0.5 | 119.7 | 3.2 |
| 8 4 0 | 1.5258 | 60.64 | 2 | 398.9 | 0.9 | 130.2 | 3.8 |
| 4 8 0 | 1.5186 | 60.96 | 2 | 341.4 | 0.7 | 119.6 | 3.1 |
| 5 −1 8 | 1.3717 | 68.33 | 2 | 537.1 | 1.3 | 194.1 | 7.0 |
| 6 1 8 | 1.3675 | 68.57 | 2 | 428.0 | 0.8 | 171.3 | 5.5 |
| 1 −5 8 | 1.3653 | 68.69 | 2 | 554.5 | 1.4 | 200.3 | 7.5 |
| −1 5 8 | 1.3600 | 69.00 | 2 | 497.9 | 1.1 | 185.4 | 6.3 |
| −5 1 8 | 1.3589 | 69.06 | 2 | 520.0 | 1.2 | 190.2 | 6.7 |
| 1 6 −8 | 1.3572 | 69.16 | 2 | 522.3 | 1.2 | 202.1 | 7.5 |
| 1 6 8 | 1.3562 | 69.22 | 2 | 542.1 | 1.3 | 200.2 | 7.4 |
| 6 1 −8 | 1.3536 | 69.37 | 2 | 370.0 | 0.6 | 141.5 | 3.7 |
| 6 5 8 | 1.3534 | 69.38 | 2 | 478.3 | 1.0 | 176.9 | 5.7 |
| 5 6 8 | 1.3508 | 69.54 | 2 | 463.7 | 0.9 | 167.3 | 5.1 |

### Limits

As a test, six supercells were drawn from the harmonic phonons' own distribution of displacements, with zero-point motion. This is the rms force that the harmonic constants miss in them, as a share of the whole, at the first of 100, 300 and 600 K where it passes 40%. The test's supercell is smaller than the phonons', and has harmonic constants of its own. A large share need not shift an element's mean frequency much.

| T (K) | All atoms of S14 | Li | Cl | Ge | Se | Y | La |
| --- | --- | --- | --- | --- | --- | --- | --- |
| 300 | 23% | 41% | 40% | 20% | 22% | 23% | 32% |

Texture, absorption, anomalous scattering and diffuse scattering are left out. For Li in S14 41% of the rms force isn't harmonic at 300 K, so that element's motion is rough from there. No separate long-range electric term is added to the phonons, so the splitting of longitudinal from transverse optical modes is missing at Γ and rough near it.

## Local structure and the atoms' vibrations of polymorph S14

The phonons here are calculated in the learned interatomic potential that was used for the structure search.

Total scattering and X-ray absorption fine structure see distances between atoms, blurred by vibration. Neighbours tend to move together, so the blur is less than their separate motions would give. For two atoms joined by the unit vector d, the mean square relative displacement is σ² = d·U₁·d + d·U₂·d − 2⟨(d·u₁)(d·u₂)⟩, where U is an atom's own mean square displacement and the last term is summed over all the phonons with their phases.

### Polymorph S14

The phonons are the learned potential's, from a supercell of 1344 atoms and a mesh of 8×8×6 wave vectors. Distances are those of its static structure, with no thermal expansion.

#### Near contacts

Each row is a set of contacts that symmetry makes equal, in the first shell of its two elements. Two elements are listed if their shortest distance is within 1.25 times the larger of their nearest-neighbour distances. A shell ends at the widest gap in their distances that begins within 1.35 times the shortest. σ² is in Å². The last column is the share of the two atoms' separate motion at 300 K that their moving together removes.

| Pair | Length (Å) | In the primitive cell | σ² at 20 K | σ² at 100 K | σ² at 200 K | σ² at 300 K | σ² at 450 K | σ² at 600 K | Correlation |
| --- | --- | --- | --- | --- | --- | --- | --- | --- | --- |
| Li–Cl | 2.277 | 1 | 0.0079 | 0.0080 | 0.0093 | 0.0115 | 0.0155 | 0.0198 | 93% |
| Li–Cl | 2.293 | 1 | 0.0083 | 0.0084 | 0.0099 | 0.0123 | 0.0167 | 0.0213 | 86% |
| Li–Cl | 2.293 | 1 | 0.0082 | 0.0084 | 0.0100 | 0.0125 | 0.0169 | 0.0217 | 84% |
| Li–Cl | 2.303 | 1 | 0.0084 | 0.0087 | 0.0104 | 0.0131 | 0.0178 | 0.0228 | 90% |
| Li–Cl | 2.331 | 1 | 0.0091 | 0.0094 | 0.0114 | 0.0146 | 0.0200 | 0.0258 | 81% |
| Li–Cl | 2.337 | 1 | 0.0089 | 0.0093 | 0.0112 | 0.0143 | 0.0196 | 0.0253 | 78% |
| Li–Cl | 2.426 | 1 | 0.0115 | 0.0124 | 0.0166 | 0.0222 | 0.0314 | 0.0410 | 76% |
| Li–Cl | 2.569 | 1 | 0.0169 | 0.0213 | 0.0336 | 0.0476 | 0.0695 | 0.0918 | 76% |
| Li–Se | 2.624 | 1 | 0.0101 | 0.0112 | 0.0150 | 0.0201 | 0.0285 | 0.0372 | 70% |
| Li–Se | 2.680 | 1 | 0.0105 | 0.0126 | 0.0180 | 0.0247 | 0.0353 | 0.0463 | 57% |
| Li–Se | 2.695 | 1 | 0.0104 | 0.0123 | 0.0174 | 0.0237 | 0.0339 | 0.0444 | 51% |
| Li–Se | 2.772 | 1 | 0.0107 | 0.0137 | 0.0204 | 0.0282 | 0.0406 | 0.0533 | 39% |
| Li–Se | 2.813 | 1 | 0.0164 | 0.0231 | 0.0380 | 0.0545 | 0.0801 | 0.1060 | 25% |
| Li–Se | 2.816 | 1 | 0.0127 | 0.0178 | 0.0281 | 0.0397 | 0.0579 | 0.0763 | 27% |
| Li–Se | 2.940 | 1 | 0.0132 | 0.0226 | 0.0382 | 0.0549 | 0.0806 | 0.1067 | 16% |
| Li–Se | 3.195 | 1 | 0.0310 | 0.0700 | 0.1312 | 0.1942 | 0.2896 | 0.3853 | −11% |
| La–Cl | 2.703 | 1 | 0.0025 | 0.0027 | 0.0037 | 0.0050 | 0.0071 | 0.0093 | 87% |
| La–Cl | 2.775 | 1 | 0.0028 | 0.0031 | 0.0045 | 0.0061 | 0.0088 | 0.0116 | 84% |
| La–Cl | 2.809 | 1 | 0.0030 | 0.0034 | 0.0050 | 0.0069 | 0.0100 | 0.0132 | 83% |
| Ge–Se | 2.273 | 1 | 0.0014 | 0.0015 | 0.0018 | 0.0023 | 0.0032 | 0.0041 | 91% |
| Ge–Se | 2.286 | 1 | 0.0015 | 0.0015 | 0.0019 | 0.0025 | 0.0035 | 0.0045 | 91% |
| Ge–Se | 2.286 | 1 | 0.0015 | 0.0015 | 0.0019 | 0.0024 | 0.0034 | 0.0044 | 91% |
| Ge–Se | 2.296 | 1 | 0.0015 | 0.0016 | 0.0020 | 0.0025 | 0.0035 | 0.0046 | 91% |
| Ge–Se | 2.299 | 1 | 0.0015 | 0.0016 | 0.0019 | 0.0025 | 0.0035 | 0.0045 | 89% |
| Ge–Se | 2.304 | 1 | 0.0015 | 0.0016 | 0.0020 | 0.0026 | 0.0036 | 0.0047 | 90% |
| Ge–Se | 2.307 | 1 | 0.0015 | 0.0016 | 0.0019 | 0.0025 | 0.0035 | 0.0045 | 91% |
| Ge–Se | 2.308 | 1 | 0.0015 | 0.0016 | 0.0020 | 0.0026 | 0.0035 | 0.0046 | 90% |
| Ge–Se | 2.308 | 1 | 0.0015 | 0.0016 | 0.0020 | 0.0025 | 0.0035 | 0.0046 | 89% |
| Ge–Se | 2.309 | 1 | 0.0015 | 0.0016 | 0.0020 | 0.0026 | 0.0036 | 0.0047 | 88% |
| Ge–Se | 2.309 | 1 | 0.0015 | 0.0016 | 0.0020 | 0.0026 | 0.0036 | 0.0047 | 88% |
| Ge–Se | 2.310 | 1 | 0.0015 | 0.0016 | 0.0019 | 0.0025 | 0.0035 | 0.0045 | 90% |
| Ge–Se | 2.310 | 1 | 0.0015 | 0.0016 | 0.0020 | 0.0026 | 0.0035 | 0.0046 | 90% |
| Ge–Se | 2.314 | 1 | 0.0015 | 0.0016 | 0.0020 | 0.0026 | 0.0036 | 0.0047 | 90% |
| Ge–Se | 2.323 | 1 | 0.0016 | 0.0016 | 0.0021 | 0.0027 | 0.0038 | 0.0049 | 89% |
| Ge–Se | 2.323 | 1 | 0.0016 | 0.0016 | 0.0021 | 0.0027 | 0.0038 | 0.0049 | 89% |
| Ge–Se | 2.324 | 1 | 0.0015 | 0.0016 | 0.0021 | 0.0027 | 0.0037 | 0.0048 | 90% |
| Ge–Se | 2.325 | 1 | 0.0016 | 0.0016 | 0.0021 | 0.0027 | 0.0038 | 0.0050 | 89% |
| Ge–Se | 2.326 | 1 | 0.0016 | 0.0016 | 0.0021 | 0.0027 | 0.0038 | 0.0049 | 88% |
| Ge–Se | 2.328 | 1 | 0.0016 | 0.0016 | 0.0021 | 0.0027 | 0.0038 | 0.0050 | 87% |
| Ge–Se | 2.329 | 1 | 0.0016 | 0.0016 | 0.0020 | 0.0027 | 0.0037 | 0.0048 | 90% |
| Ge–Se | 2.329 | 1 | 0.0015 | 0.0016 | 0.0020 | 0.0027 | 0.0037 | 0.0048 | 90% |
| Ge–Se | 2.344 | 1 | 0.0016 | 0.0017 | 0.0022 | 0.0029 | 0.0040 | 0.0052 | 89% |
| Ge–Se | 2.350 | 1 | 0.0016 | 0.0017 | 0.0023 | 0.0030 | 0.0042 | 0.0054 | 90% |
| Ge–Se | 2.405 | 1 | 0.0018 | 0.0020 | 0.0027 | 0.0036 | 0.0051 | 0.0066 | 86% |
| Ge–Se | 2.412 | 1 | 0.0018 | 0.0020 | 0.0027 | 0.0036 | 0.0051 | 0.0066 | 85% |
| Ge–Se | 2.414 | 1 | 0.0018 | 0.0020 | 0.0027 | 0.0036 | 0.0051 | 0.0066 | 85% |
| Ge–Se | 2.418 | 1 | 0.0019 | 0.0020 | 0.0028 | 0.0038 | 0.0054 | 0.0071 | 85% |
| Ge–Se | 2.418 | 1 | 0.0018 | 0.0020 | 0.0027 | 0.0037 | 0.0052 | 0.0068 | 84% |
| Ge–Se | 2.423 | 1 | 0.0019 | 0.0021 | 0.0028 | 0.0039 | 0.0055 | 0.0072 | 83% |
| Ge–Se | 2.426 | 1 | 0.0019 | 0.0020 | 0.0028 | 0.0038 | 0.0054 | 0.0071 | 84% |
| Ge–Se | 2.427 | 1 | 0.0019 | 0.0020 | 0.0028 | 0.0037 | 0.0053 | 0.0069 | 85% |
| Ge–Se | 2.428 | 1 | 0.0019 | 0.0020 | 0.0028 | 0.0037 | 0.0053 | 0.0069 | 84% |
| Ge–Se | 2.429 | 1 | 0.0019 | 0.0020 | 0.0028 | 0.0038 | 0.0054 | 0.0070 | 84% |
| Ge–Se | 2.430 | 1 | 0.0019 | 0.0020 | 0.0028 | 0.0038 | 0.0054 | 0.0070 | 83% |
| Ge–Se | 2.431 | 1 | 0.0019 | 0.0021 | 0.0028 | 0.0038 | 0.0055 | 0.0072 | 84% |
| Ge–Se | 2.431 | 1 | 0.0019 | 0.0021 | 0.0028 | 0.0038 | 0.0054 | 0.0071 | 84% |
| Ge–Se | 2.432 | 1 | 0.0019 | 0.0020 | 0.0028 | 0.0038 | 0.0054 | 0.0071 | 83% |
| Ge–Se | 2.434 | 1 | 0.0019 | 0.0021 | 0.0028 | 0.0038 | 0.0054 | 0.0071 | 84% |
| Ge–Se | 2.435 | 1 | 0.0019 | 0.0021 | 0.0029 | 0.0039 | 0.0055 | 0.0072 | 84% |
| Ge–Se | 2.437 | 1 | 0.0019 | 0.0021 | 0.0028 | 0.0038 | 0.0055 | 0.0072 | 83% |
| Ge–Se | 2.440 | 1 | 0.0019 | 0.0021 | 0.0029 | 0.0039 | 0.0056 | 0.0073 | 83% |
| Ge–Se | 2.441 | 1 | 0.0019 | 0.0021 | 0.0030 | 0.0040 | 0.0058 | 0.0075 | 83% |
| Ge–Se | 2.442 | 1 | 0.0019 | 0.0021 | 0.0029 | 0.0040 | 0.0057 | 0.0075 | 82% |
| Ge–Se | 2.445 | 1 | 0.0019 | 0.0021 | 0.0030 | 0.0040 | 0.0057 | 0.0075 | 83% |
| Ge–Se | 2.446 | 1 | 0.0019 | 0.0021 | 0.0029 | 0.0040 | 0.0057 | 0.0075 | 82% |
| Ge–Se | 2.452 | 1 | 0.0020 | 0.0022 | 0.0031 | 0.0042 | 0.0060 | 0.0079 | 82% |
| Ge–Se | 2.488 | 1 | 0.0022 | 0.0025 | 0.0037 | 0.0051 | 0.0074 | 0.0098 | 80% |
| Y–Se | 2.858 | 1 | 0.0023 | 0.0029 | 0.0045 | 0.0064 | 0.0093 | 0.0123 | 78% |
| Y–Se | 2.868 | 1 | 0.0023 | 0.0029 | 0.0046 | 0.0065 | 0.0094 | 0.0124 | 75% |
| Y–Se | 2.872 | 1 | 0.0024 | 0.0030 | 0.0047 | 0.0066 | 0.0096 | 0.0127 | 76% |
| Y–Se | 2.878 | 1 | 0.0024 | 0.0030 | 0.0046 | 0.0066 | 0.0096 | 0.0127 | 78% |
| Y–Se | 2.879 | 1 | 0.0024 | 0.0031 | 0.0049 | 0.0069 | 0.0101 | 0.0134 | 75% |
| Y–Se | 2.881 | 1 | 0.0024 | 0.0030 | 0.0047 | 0.0066 | 0.0097 | 0.0128 | 77% |
| Y–Se | 2.883 | 1 | 0.0023 | 0.0029 | 0.0046 | 0.0065 | 0.0095 | 0.0126 | 76% |
| Y–Se | 2.884 | 1 | 0.0024 | 0.0030 | 0.0048 | 0.0067 | 0.0099 | 0.0130 | 74% |
| Y–Se | 2.888 | 1 | 0.0024 | 0.0031 | 0.0048 | 0.0069 | 0.0100 | 0.0132 | 75% |
| Y–Se | 2.889 | 1 | 0.0024 | 0.0031 | 0.0049 | 0.0070 | 0.0103 | 0.0136 | 76% |
| Y–Se | 2.894 | 1 | 0.0024 | 0.0030 | 0.0048 | 0.0067 | 0.0099 | 0.0130 | 74% |
| Y–Se | 2.895 | 1 | 0.0024 | 0.0031 | 0.0050 | 0.0071 | 0.0104 | 0.0138 | 78% |
| Y–Se | 2.899 | 1 | 0.0024 | 0.0031 | 0.0050 | 0.0070 | 0.0103 | 0.0136 | 73% |
| Y–Se | 2.900 | 1 | 0.0025 | 0.0032 | 0.0051 | 0.0072 | 0.0105 | 0.0139 | 74% |
| Y–Se | 2.905 | 1 | 0.0025 | 0.0033 | 0.0053 | 0.0076 | 0.0112 | 0.0148 | 72% |
| Y–Se | 2.908 | 1 | 0.0025 | 0.0032 | 0.0052 | 0.0074 | 0.0109 | 0.0144 | 74% |
| Y–Se | 2.913 | 1 | 0.0025 | 0.0034 | 0.0054 | 0.0078 | 0.0114 | 0.0151 | 77% |
| Y–Se | 2.918 | 1 | 0.0025 | 0.0034 | 0.0055 | 0.0079 | 0.0116 | 0.0153 | 77% |
| Y–Se | 2.930 | 1 | 0.0026 | 0.0034 | 0.0056 | 0.0080 | 0.0117 | 0.0155 | 73% |
| Y–Se | 2.931 | 1 | 0.0026 | 0.0036 | 0.0060 | 0.0086 | 0.0126 | 0.0167 | 67% |
| Y–Se | 2.940 | 1 | 0.0026 | 0.0035 | 0.0057 | 0.0082 | 0.0120 | 0.0159 | 71% |
| Y–Se | 2.946 | 1 | 0.0027 | 0.0038 | 0.0063 | 0.0090 | 0.0132 | 0.0175 | 70% |
| Y–Se | 2.948 | 1 | 0.0027 | 0.0036 | 0.0059 | 0.0085 | 0.0124 | 0.0164 | 70% |
| Y–Se | 2.979 | 1 | 0.0029 | 0.0044 | 0.0074 | 0.0108 | 0.0159 | 0.0211 | 63% |
| Y–Se | 3.162 | 1 | 0.0037 | 0.0063 | 0.0112 | 0.0164 | 0.0243 | 0.0323 | 53% |
| Y–Se | 3.197 | 1 | 0.0041 | 0.0074 | 0.0134 | 0.0197 | 0.0293 | 0.0390 | 44% |
| Y–Se | 3.216 | 1 | 0.0042 | 0.0079 | 0.0145 | 0.0213 | 0.0317 | 0.0421 | 38% |
| Y–Se | 3.319 | 1 | 0.0054 | 0.0125 | 0.0236 | 0.0350 | 0.0522 | 0.0694 | 13% |
| Y–Se | 3.337 | 1 | 0.0070 | 0.0195 | 0.0376 | 0.0560 | 0.0838 | 0.1116 | −9% |
| Y–Se | 3.727 | 1 | 0.0065 | 0.0170 | 0.0327 | 0.0486 | 0.0727 | 0.0968 | −12% |
| Y–Se | 3.774 | 1 | 0.0059 | 0.0146 | 0.0277 | 0.0412 | 0.0616 | 0.0820 | −6% |
| Y–Se | 3.778 | 1 | 0.0087 | 0.0270 | 0.0526 | 0.0786 | 0.1176 | 0.1566 | −31% |
| La–Se | 2.991 | 1 | 0.0022 | 0.0028 | 0.0046 | 0.0065 | 0.0095 | 0.0126 | 76% |
| La–Se | 3.001 | 1 | 0.0021 | 0.0028 | 0.0045 | 0.0064 | 0.0093 | 0.0123 | 80% |
| La–Se | 3.012 | 1 | 0.0022 | 0.0028 | 0.0045 | 0.0065 | 0.0095 | 0.0125 | 79% |
| La–Se | 3.025 | 1 | 0.0023 | 0.0031 | 0.0051 | 0.0074 | 0.0109 | 0.0144 | 73% |
| La–Se | 3.028 | 1 | 0.0022 | 0.0030 | 0.0049 | 0.0071 | 0.0104 | 0.0137 | 72% |
| La–Se | 3.035 | 1 | 0.0023 | 0.0030 | 0.0050 | 0.0071 | 0.0104 | 0.0138 | 73% |
| La–Se | 3.045 | 1 | 0.0023 | 0.0032 | 0.0054 | 0.0077 | 0.0114 | 0.0151 | 79% |
| La–Se | 3.045 | 1 | 0.0023 | 0.0031 | 0.0051 | 0.0073 | 0.0107 | 0.0142 | 72% |
| La–Se | 3.047 | 1 | 0.0022 | 0.0030 | 0.0049 | 0.0070 | 0.0103 | 0.0136 | 73% |
| La–Se | 3.053 | 1 | 0.0024 | 0.0034 | 0.0058 | 0.0084 | 0.0123 | 0.0163 | 70% |
| La–Se | 3.057 | 1 | 0.0023 | 0.0032 | 0.0054 | 0.0078 | 0.0114 | 0.0151 | 71% |
| La–Se | 3.060 | 1 | 0.0023 | 0.0032 | 0.0052 | 0.0075 | 0.0110 | 0.0146 | 72% |
| La–Se | 3.071 | 1 | 0.0024 | 0.0033 | 0.0055 | 0.0079 | 0.0116 | 0.0154 | 70% |
| La–Se | 3.073 | 1 | 0.0025 | 0.0035 | 0.0060 | 0.0086 | 0.0127 | 0.0168 | 77% |
| La–Se | 3.082 | 1 | 0.0024 | 0.0033 | 0.0055 | 0.0079 | 0.0116 | 0.0154 | 71% |
| La–Se | 3.084 | 1 | 0.0025 | 0.0035 | 0.0060 | 0.0086 | 0.0127 | 0.0168 | 67% |
| La–Se | 3.084 | 1 | 0.0024 | 0.0034 | 0.0056 | 0.0081 | 0.0119 | 0.0158 | 69% |
| La–Se | 3.093 | 1 | 0.0024 | 0.0034 | 0.0057 | 0.0083 | 0.0122 | 0.0162 | 69% |
| La–Se | 3.154 | 1 | 0.0027 | 0.0045 | 0.0078 | 0.0114 | 0.0169 | 0.0225 | 62% |
| La–Se | 3.190 | 1 | 0.0030 | 0.0055 | 0.0098 | 0.0144 | 0.0214 | 0.0285 | 60% |
| La–Se | 3.192 | 1 | 0.0030 | 0.0054 | 0.0097 | 0.0143 | 0.0212 | 0.0281 | 57% |
| La–Se | 3.236 | 1 | 0.0031 | 0.0055 | 0.0100 | 0.0146 | 0.0217 | 0.0289 | 56% |
| La–Se | 3.252 | 1 | 0.0030 | 0.0048 | 0.0085 | 0.0125 | 0.0185 | 0.0246 | 59% |
| La–Se | 3.301 | 1 | 0.0035 | 0.0063 | 0.0115 | 0.0169 | 0.0251 | 0.0334 | 47% |
| La–Se | 3.325 | 1 | 0.0037 | 0.0070 | 0.0129 | 0.0191 | 0.0284 | 0.0378 | 44% |
| La–Se | 3.342 | 1 | 0.0035 | 0.0064 | 0.0116 | 0.0171 | 0.0254 | 0.0337 | 44% |
| La–Se | 3.385 | 1 | 0.0038 | 0.0076 | 0.0140 | 0.0206 | 0.0307 | 0.0409 | 34% |
| La–Se | 3.453 | 1 | 0.0054 | 0.0138 | 0.0265 | 0.0395 | 0.0590 | 0.0786 | 6% |
| La–Se | 3.627 | 1 | 0.0085 | 0.0280 | 0.0549 | 0.0820 | 0.1228 | 0.1637 | −28% |
| La–Se | 3.864 | 1 | 0.0046 | 0.0120 | 0.0228 | 0.0339 | 0.0506 | 0.0674 | 10% |

Where a shell is narrow, a measurement sees its thermal σ² and the static variance of its lengths added together. By kind, and split at any gap of over 0.2 Å, these are:

| Pair | Contacts in the primitive cell | Mean length (Å) | Static variance (Å²) | Thermal σ² at 20 K (Å²) | At 300 K | Range of lengths (Å) | Range of σ² at 300 K |
| --- | --- | --- | --- | --- | --- | --- | --- |
| Li–Cl | 8 | 2.354 | 0.0085 | 0.0099 | 0.0185 | 2.277 to 2.569 | 0.0115 to 0.0476 |
| Li–Se from 2.62 Å | 7 | 2.763 | 0.0097 | 0.0120 | 0.0351 | 2.624 to 2.940 | 0.0201 to 0.0549 |
| Li–Se from 3.19 Å | 1 | 3.195 | 0.0000 | 0.0310 | 0.1942 | 3.195 to 3.195 | 0.1942 to 0.1942 |
| La–Cl | 3 | 2.762 | 0.0020 | 0.0027 | 0.0060 | 2.703 to 2.809 | 0.0050 to 0.0069 |
| Ge–Se | 48 | 2.373 | 0.0038 | 0.0017 | 0.0032 | 2.273 to 2.488 | 0.0023 to 0.0051 |
| Y–Se from 2.86 Å | 29 | 2.963 | 0.0183 | 0.0029 | 0.0113 | 2.858 to 3.337 | 0.0064 to 0.0560 |
| Y–Se from 3.73 Å | 3 | 3.760 | 0.0005 | 0.0070 | 0.0561 | 3.727 to 3.778 | 0.0412 to 0.0786 |
| La–Se from 2.99 Å | 29 | 3.150 | 0.0236 | 0.0029 | 0.0137 | 2.991 to 3.627 | 0.0064 to 0.0820 |
| La–Se from 3.86 Å | 1 | 3.864 | 0.0000 | 0.0046 | 0.0339 | 3.864 to 3.864 | 0.0339 to 0.0339 |

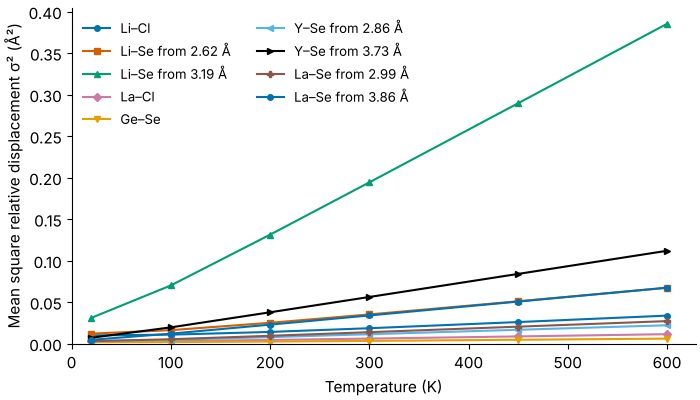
The mean σ² of each kind of near contact in S14. A stiff bond has a small value that rises slowly.

#### Pair distribution

Every pair within 13.5 Å adds a Gaussian of variance σ² at its distance. With ρᵢⱼ(r) the pairs of two elements per Å and per atom, each counted from both of its atoms, ρ the atoms per Å³ and w an element's weight, G(r) = Σ wᵢ·wⱼ·ρᵢⱼ(r)/(⟨w⟩²·r) − 4πr·ρ. Here ρ = 1/30.474. For X-rays w is taken as the atomic number, and for neutrons it is the natural element's scattering length in pymatgen's table. That length is negative for Li, whose pairs with the other elements give negative peaks. At 300 K, in 1/Å²:

| r (Å) | X-rays | neutrons |
| --- | --- | --- |
| 1.20 | −0.49 | −0.49 |
| 1.30 | −0.54 | −0.54 |
| 1.40 | −0.58 | −0.58 |
| 1.50 | −0.62 | −0.62 |
| 1.60 | −0.66 | −0.66 |
| 1.70 | −0.70 | −0.70 |
| 1.80 | −0.74 | −0.74 |
| 1.90 | −0.78 | −0.78 |
| 2.00 | −0.82 | −0.83 |
| 2.10 | −0.86 | −0.89 |
| 2.20 | −0.61 | −0.66 |
| 2.30 | 1.74 | 1.93 |
| 2.40 | 1.49 | 1.67 |
| 2.50 | 0.08 | 0.14 |
| 2.60 | −0.95 | −1.00 |
| 2.70 | −0.86 | −0.89 |
| 2.80 | −0.17 | −0.29 |
| 2.90 | 0.76 | 0.39 |
| 3.00 | 1.01 | 0.37 |
| 3.10 | 0.53 | −0.06 |
| 3.20 | −0.19 | −0.47 |
| 3.30 | −0.31 | −0.40 |
| 3.40 | −0.13 | −0.04 |
| 3.50 | 0.15 | 0.36 |
| 3.60 | 0.76 | 0.98 |
| 3.70 | 2.19 | 2.33 |
| 3.80 | 3.42 | 3.43 |
| 3.90 | 3.03 | 2.89 |
| 4.00 | 1.66 | 1.52 |
| 4.10 | 0.37 | 0.29 |
| 4.20 | −0.27 | −0.33 |
| 4.30 | −0.35 | −0.36 |
| 4.40 | −0.39 | −0.34 |
| 4.50 | −0.72 | −0.64 |
| 4.60 | −1.15 | −1.09 |
| 4.70 | −1.44 | −1.41 |
| 4.80 | −1.53 | −1.51 |
| 4.90 | −1.46 | −1.46 |
| 5.00 | −1.25 | −1.28 |
| 5.10 | −0.95 | −1.01 |
| 5.20 | −0.61 | −0.65 |
| 5.30 | −0.21 | −0.20 |
| 5.40 | 0.18 | 0.29 |
| 5.50 | 0.31 | 0.46 |
| 5.60 | 0.14 | 0.25 |
| 5.70 | 0.08 | 0.10 |
| 5.80 | 0.37 | 0.32 |
| 5.90 | 0.72 | 0.62 |
| 6.00 | 0.82 | 0.68 |
| 6.10 | 0.67 | 0.49 |
| 6.20 | 0.33 | 0.18 |
| 6.30 | −0.05 | −0.10 |
| 6.40 | −0.17 | −0.14 |
| 6.50 | 0.07 | 0.15 |
| 6.60 | 0.40 | 0.47 |
| 6.70 | 0.50 | 0.55 |
| 6.80 | 0.28 | 0.32 |
| 6.90 | −0.08 | 0.00 |
| 7.00 | −0.27 | −0.15 |
| 7.10 | −0.25 | −0.10 |
| 7.20 | −0.29 | −0.13 |
| 7.30 | −0.49 | −0.36 |
| 7.40 | −0.60 | −0.50 |
| 7.50 | −0.48 | −0.39 |
| 7.60 | −0.38 | −0.29 |
| 7.70 | −0.54 | −0.44 |
| 7.80 | −0.70 | −0.61 |
| 7.90 | −0.71 | −0.69 |
| 8.00 | −0.70 | −0.76 |

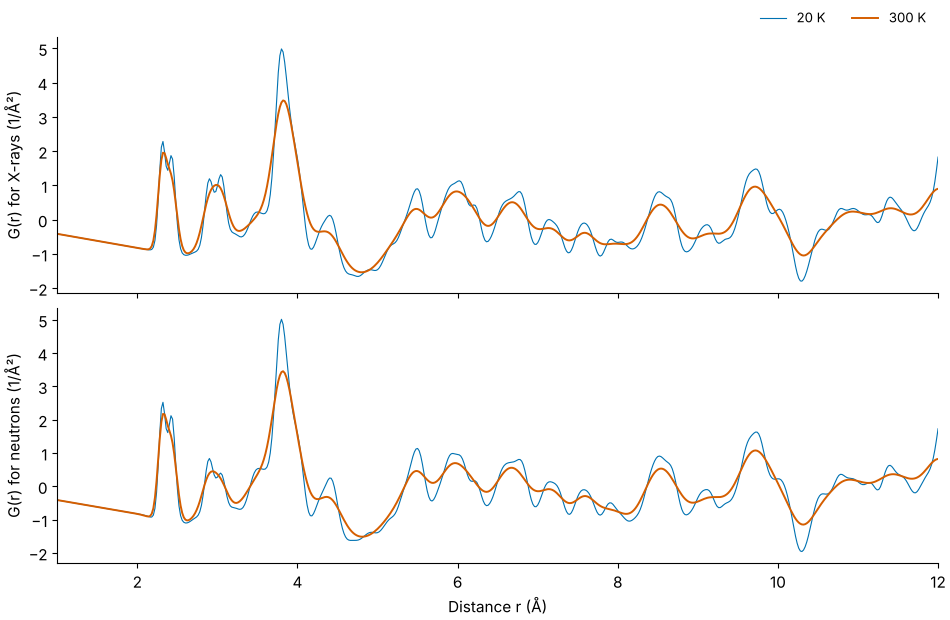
The reduced pair distribution function of S14 at 20 and 300 K, weighted for X-rays and for neutrons. The peaks' widths come from harmonic vibration alone, with no instrument's blur.

#### Kinetic energies and isotopes

An atom's kinetic energy K is half of its share of every mode's energy, and its mean force constant is its mass times its mean square angular frequency. K exceeds the classical 3kT/2 by an amount that, when hot, goes as the force constant over the mass, so among one element's sites the stiffest draws the heavy isotopes most. Modes too soft to count elsewhere are given their classical energy here. For a nominal isotope one unit heavier than the element's mean mass m, whether or not it has one, ln β = (K/kT − 3/2)/(m + 1), to first order in the mass. For the first site below at 300 K that is (43.550/25.852 − 1.5)/(6.94 + 1) = 23.25×10⁻³. Between two phases at equilibrium the difference of their 1000 ln β is the vibrational part of the fractionation, per thousand. In the heaviest elements the nucleus's size matters more.

| Element | Atoms | Nearest neighbour (Å) | K at 20 K (meV) | K at 300 K | K at 600 K | Force constant (N/m) | 1000 ln β at 300 K | At 600 K |
| --- | --- | --- | --- | --- | --- | --- | --- | --- |
| Li | 1 | 2.293 | 22.092 | 43.550 | 80.009 | 27 | 23.25 | 5.98 |
| Li | 1 | 2.303 | 25.754 | 44.946 | 80.737 | 35 | 30.05 | 7.75 |
| Li | 1 | 2.624 | 21.184 | 43.081 | 79.757 | 24 | 20.96 | 5.36 |
| Li | 1 | 2.277 | 29.566 | 46.648 | 81.638 | 45 | 38.34 | 9.94 |
| Cl | 1 | 2.277 | 13.249 | 40.891 | 78.637 | 61 | 2.24 | 0.57 |
| Cl | 1 | 2.331 | 13.891 | 40.856 | 78.611 | 60 | 2.20 | 0.56 |
| Cl | 1 | 2.293 | 13.907 | 40.901 | 78.636 | 61 | 2.25 | 0.57 |
| Cl | 1 | 2.303 | 13.590 | 40.906 | 78.639 | 61 | 2.26 | 0.57 |
| Ge | 1 | 2.296 | 19.332 | 42.630 | 79.526 | 229 | 2.02 | 0.52 |
| Ge | 1 | 2.304 | 19.018 | 42.504 | 79.460 | 221 | 1.96 | 0.50 |
| Ge | 1 | 2.286 | 18.591 | 42.403 | 79.410 | 215 | 1.90 | 0.49 |
| Ge | 1 | 2.286 | 19.236 | 42.630 | 79.527 | 229 | 2.02 | 0.52 |
| Ge | 1 | 2.308 | 19.007 | 42.520 | 79.469 | 222 | 1.97 | 0.50 |
| Ge | 1 | 2.273 | 18.992 | 42.546 | 79.484 | 224 | 1.98 | 0.51 |
| Ge | 1 | 2.310 | 18.965 | 42.471 | 79.443 | 219 | 1.94 | 0.50 |
| Ge | 1 | 2.307 | 19.059 | 42.510 | 79.464 | 221 | 1.96 | 0.50 |
| Ge | 1 | 2.309 | 19.072 | 42.521 | 79.469 | 222 | 1.97 | 0.50 |
| Ge | 1 | 2.309 | 19.004 | 42.496 | 79.457 | 221 | 1.95 | 0.50 |
| Ge | 1 | 2.299 | 19.158 | 42.590 | 79.507 | 226 | 2.00 | 0.51 |
| Ge | 1 | 2.308 | 18.996 | 42.518 | 79.468 | 222 | 1.96 | 0.50 |
| Se | 1 | 2.426 | 13.150 | 40.612 | 78.485 | 117 | 0.89 | 0.22 |
| Se | 1 | 2.405 | 12.868 | 40.652 | 78.507 | 120 | 0.91 | 0.23 |
| Se | 1 | 2.427 | 12.570 | 40.549 | 78.453 | 113 | 0.86 | 0.22 |
| Se | 1 | 2.435 | 12.841 | 40.525 | 78.440 | 111 | 0.84 | 0.21 |
| Se | 1 | 2.414 | 13.022 | 40.578 | 78.468 | 115 | 0.87 | 0.22 |
| Se | 1 | 2.423 | 12.535 | 40.452 | 78.403 | 107 | 0.81 | 0.20 |
| Se | 1 | 2.350 | 14.081 | 40.776 | 78.568 | 127 | 0.97 | 0.24 |
| Se | 1 | 2.344 | 13.563 | 40.664 | 78.512 | 120 | 0.91 | 0.23 |
| Se | 1 | 2.296 | 12.321 | 40.547 | 78.455 | 113 | 0.86 | 0.22 |
| Se | 1 | 2.326 | 13.491 | 40.676 | 78.518 | 121 | 0.92 | 0.23 |
| Se | 1 | 2.299 | 12.375 | 40.509 | 78.436 | 111 | 0.84 | 0.21 |
| Se | 1 | 2.273 | 12.723 | 40.671 | 78.520 | 121 | 0.92 | 0.23 |
| Se | 1 | 2.310 | 13.810 | 40.785 | 78.575 | 128 | 0.97 | 0.25 |
| Se | 1 | 2.323 | 13.444 | 40.676 | 78.519 | 121 | 0.92 | 0.23 |
| Se | 1 | 2.314 | 13.845 | 40.796 | 78.580 | 129 | 0.98 | 0.25 |
| Se | 1 | 2.329 | 13.868 | 40.792 | 78.578 | 129 | 0.97 | 0.25 |
| Se | 1 | 2.286 | 12.565 | 40.577 | 78.471 | 115 | 0.87 | 0.22 |
| Se | 1 | 2.286 | 12.241 | 40.485 | 78.424 | 109 | 0.83 | 0.21 |
| Se | 1 | 2.430 | 13.076 | 40.580 | 78.468 | 115 | 0.87 | 0.22 |
| Se | 1 | 2.429 | 12.744 | 40.546 | 78.452 | 113 | 0.86 | 0.22 |
| Se | 1 | 2.418 | 13.721 | 40.715 | 78.537 | 123 | 0.94 | 0.24 |
| Se | 1 | 2.442 | 12.954 | 40.542 | 78.449 | 112 | 0.85 | 0.22 |
| Se | 1 | 2.307 | 13.720 | 40.780 | 78.573 | 128 | 0.97 | 0.25 |
| Se | 1 | 2.428 | 13.332 | 40.633 | 78.496 | 118 | 0.90 | 0.23 |
| Se | 1 | 2.412 | 13.166 | 40.604 | 78.481 | 116 | 0.88 | 0.22 |
| Se | 1 | 2.328 | 13.473 | 40.666 | 78.513 | 120 | 0.91 | 0.23 |
| Se | 1 | 2.310 | 13.744 | 40.779 | 78.572 | 128 | 0.97 | 0.25 |
| Se | 1 | 2.304 | 12.327 | 40.543 | 78.453 | 113 | 0.85 | 0.22 |
| Se | 1 | 2.308 | 13.492 | 40.710 | 78.537 | 123 | 0.93 | 0.24 |
| Se | 1 | 2.308 | 13.482 | 40.707 | 78.535 | 123 | 0.93 | 0.24 |
| Se | 1 | 2.325 | 13.759 | 40.734 | 78.548 | 125 | 0.95 | 0.24 |
| Se | 1 | 2.323 | 13.773 | 40.740 | 78.551 | 125 | 0.95 | 0.24 |
| Se | 1 | 2.329 | 13.885 | 40.792 | 78.578 | 129 | 0.97 | 0.25 |
| Se | 1 | 2.324 | 13.696 | 40.746 | 78.555 | 126 | 0.95 | 0.24 |
| Se | 1 | 2.309 | 13.135 | 40.595 | 78.478 | 116 | 0.88 | 0.22 |
| Se | 1 | 2.309 | 13.229 | 40.618 | 78.489 | 117 | 0.89 | 0.23 |
| Y | 1 | 2.858 | 13.400 | 40.586 | 78.470 | 129 | 0.78 | 0.20 |
| Y | 1 | 2.888 | 13.382 | 40.559 | 78.456 | 127 | 0.77 | 0.19 |
| Y | 1 | 2.868 | 13.608 | 40.635 | 78.495 | 133 | 0.80 | 0.20 |
| Y | 1 | 2.878 | 13.877 | 40.718 | 78.537 | 139 | 0.83 | 0.21 |
| La | 1 | 2.991 | 10.722 | 39.945 | 78.144 | 130 | 0.32 | 0.08 |
| La | 1 | 3.001 | 11.114 | 40.068 | 78.206 | 144 | 0.36 | 0.09 |
| La | 1 | 2.703 | 9.550 | 39.877 | 78.112 | 123 | 0.30 | 0.08 |
| La | 1 | 3.025 | 10.660 | 39.933 | 78.138 | 128 | 0.32 | 0.08 |

### Limits

As a test, six supercells were drawn from the harmonic phonons' own distribution of displacements, with zero-point motion. This is the rms force that the harmonic constants miss in them, as a share of the whole, at the first of 100, 300 and 600 K where it passes 40%. The test's supercell is smaller than the phonons', and has harmonic constants of its own. A large share need not shift an element's mean frequency much.

| T (K) | All atoms of S14 | Li | Cl | Ge | Se | Y | La |
| --- | --- | --- | --- | --- | --- | --- | --- |
| 300 | 23% | 41% | 40% | 20% | 22% | 23% | 32% |

The motion is harmonic, so the peaks are symmetric. These values have no error bar of their own. For Li in S14 41% of the rms force isn't harmonic at 300 K, so that element's motion is rough from there. No separate long-range electric term is added to the phonons, so the splitting of longitudinal from transverse optical modes is missing at Γ and rough near it.

## Optical properties of LiLaYGe3Se9Cl in polymorph S14

It is one ordered structure, in space group P1.

#### Set-up

The cell has 64 atoms, and these vectors in Å, which fix the axes x, y and z and all fractional coordinates: a₁ = (12.1312, 0.0187, 0.0041); a₂ = (5.7504, 10.6934, 0.0038); a₃ = (0.1714, -0.0620, 15.3719). The ground state is that of r²SCAN+rVV10 in VASP, at 600 eV on a 2×2×1 mesh, with 512 valence electrons.

```
       N       E                     dE             d eps       ncg     rms          rms(c)
DAV:   1    -0.976699766677E+03   -0.97670E+03   -0.14429E+01  4065   0.170E+01    0.422E+00
DAV:   2    -0.976579762935E+03    0.12000E+00   -0.18852E+00  5040   0.820E+00    0.414E+00
DAV:   3    -0.976564473091E+03    0.15290E-01   -0.27418E-01  4770   0.196E+00    0.306E+00
DAV:   4    -0.976549218988E+03    0.15254E-01   -0.93640E-02  5025   0.153E+00    0.164E+00
DAV:   5    -0.976550244963E+03   -0.10260E-02   -0.41741E-02  4905   0.721E-01    0.401E-01
DAV:   6    -0.976551192410E+03   -0.94745E-03   -0.80400E-03  5040   0.431E-01    0.348E-01
DAV:   7    -0.976551536469E+03   -0.34406E-03   -0.15485E-03  4995   0.164E-01    0.308E-01
DAV:   8    -0.976552279704E+03   -0.74324E-03   -0.72705E-04  4860   0.134E-01    0.786E-02
DAV:   9    -0.976552588390E+03   -0.30869E-03   -0.15146E-04  3360   0.522E-02    0.203E-02
DAV:  10    -0.976552831187E+03   -0.24280E-03   -0.48946E-05  2490   0.409E-02    0.116E-02
DAV:  11    -0.976553310940E+03   -0.47975E-03   -0.18807E-04  2805   0.386E-02    0.137E-02
DAV:  12    -0.976553493917E+03   -0.18298E-03   -0.63695E-05  2610   0.379E-02    0.367E-03
DAV:  13    -0.976553730770E+03   -0.23685E-03   -0.19706E-04  2760   0.330E-02    0.810E-03
DAV:  14    -0.976553756356E+03   -0.25586E-04   -0.25962E-05  2250   0.350E-02    0.409E-03
DAV:  15    -0.976553765855E+03   -0.94995E-05   -0.12328E-05  2085   0.245E-02
   1 F= -.97655377E+03 E0= -.97655377E+03  d E =-.419306E-30
```

Its density was then held while many empty bands were found on other meshes. ε₂ is the sum of the squared dipoles of all the vertical transitions at each energy, broadened by Gaussians of 0.1 eV, since tetrahedra need too much memory in so large a cell. This treats electrons and holes as independent, so it has no excitons, no local fields and no transitions that need a phonon. These are the optical run's main settings.

```
ENCUT = 600
NBANDS = 794
ISMEAR = 0
SIGMA = 0.1
METAGGA = R2SCAN
LUSE_VDW = True
BPARAM = 11.95
CPARAM = 0.0093
ICHARG = 11
LOPTICS = True
OMEGAMAX = 120
NEDOS = 12001
CSHIFT = 1e-06
```

#### Convergence

Both meshes are moved off Γ by half a step, along each axis that has more than one point. A point that lies right on a light band's edge gives that edge too much weight, and here the edge is at Γ.

On the 1×1×1 mesh VASP's real part begins with the static tensor:

```
  frequency dependent      REAL DIELECTRIC FUNCTION (independent particle, no local field effects) density-density
     E(ev)        X           Y           Z
    0.000000    7.341174    8.832522   11.402408
```

On the 2×2×2 mesh VASP's real part begins with the static tensor:

```
  frequency dependent      REAL DIELECTRIC FUNCTION (independent particle, no local field effects) density-density
     E(ev)        X           Y           Z
    0.000000    6.277169    6.519049    6.493785
```

| Mesh | Distinct points | Bands | Complete to (eV) | Least direct gap (eV) | ε₁(0) along x | Along y | Along z | Mean |
| --- | --- | --- | --- | --- | --- | --- | --- | --- |
| 1×1×1 | 1 | 840 | 23.25 | 0.744 | 7.343 | 8.835 | 11.374 | 9.184 |
| 2×2×2 | 4 | 840 | 23.23 | 1.180 | 6.275 | 6.516 | 6.492 | 6.428 |

A run is complete up to its top band's lowest level, measured from the valence top. VASP rounds the number of bands up to suit its processors, so two meshes can have unlike numbers. The finer mesh is the one used from here on. As a check, the static limit was also summed directly from the dipoles at the mesh's points, as ε = 1 + (8π e²/V) Σ w r²/ΔE, where r² is the squared dipole as a mean over x, y and z, with e² = 14.400 eV Å, V = 1992.43 Å³ and w each point's weight with its spins. That gives 6.428, against 6.430 from VASP. Up to 21 eV, where both runs are complete, this sum is 9.116 on the coarser mesh and 6.371 on the finer. The table shows how this sum and the oscillator strengths build up with the transitions' energy.

| Up to (eV) | ε₁(0) so far | Electrons' worth of strength |
| --- | --- | --- |
| 2 | 1.413 | 1.48 |
| 3 | 1.933 | 6.62 |
| 4 | 2.608 | 18.62 |
| 5 | 3.551 | 46.68 |
| 6 | 4.406 | 84.18 |
| 7 | 5.073 | 124.49 |
| 8 | 5.463 | 155.80 |
| 9 | 5.720 | 182.44 |
| 10 | 5.895 | 205.19 |
| 12 | 6.126 | 244.87 |
| 14 | 6.243 | 272.98 |
| 16 | 6.298 | 290.80 |
| 18 | 6.332 | 304.88 |
| 20 | 6.357 | 317.61 |
| 22 | 6.385 | 335.40 |
| 24 | 6.395 | 343.38 |
| 26 | 6.402 | 349.12 |
| 28 | 6.413 | 361.37 |
| 30 | 6.419 | 368.91 |
| all | 6.428 | 385.72 |

A complete set of bands would give about the cell's 512 electrons, so 126 are missing, all in transitions above 23.23 eV. One electron's strength at the energy ΔE adds (4π e² ħ²/mV)/ΔE² = 0.69 eV²/ΔE² to the static permittivity. So the permittivity here is too low, by at most 126 × 0.69/23.23² = 0.16, and by less as far as those transitions lie higher.

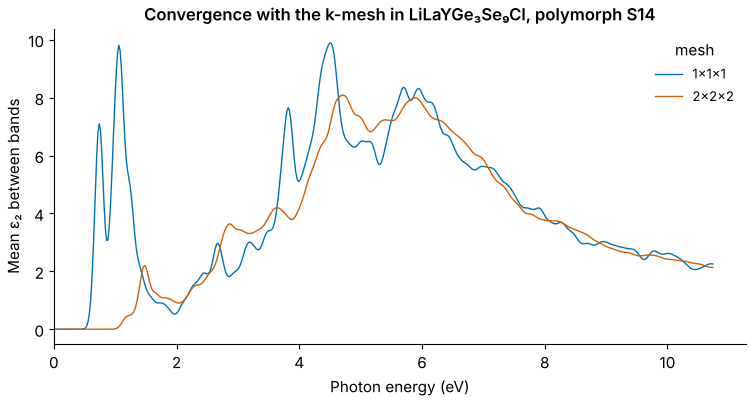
The mean ε₂ of transitions between bands on each k-mesh, as calculated, with no shift and no further smoothing.

#### The gap

The band edges were sought on the finer mesh and in a further run at the held density, at Γ and at the band edges' own points. These are VASP's levels in eV round the gap, where the edges and the least direct gap lie.

```
 k-point     2 :       0.5000    0.0000    0.0000
  band No.  band energies     occupation
    255       0.8231      2.00000
    256       0.9976      2.00000
    257       2.1111      0.00000
    258       2.3024      0.00000
 k-point     3 :       0.0000    0.0000    0.0000
  band No.  band energies     occupation
    255       0.8357      2.00000
    256       0.9920      2.00000
    257       1.7362      0.00000
    258       2.4023      0.00000
```

So r²SCAN+rVV10 has the valence top at (0.5, 0, 0) and the conduction bottom at Γ, and its gap is 1.7362 − 0.9976 = 0.739 eV. The least direct gap is 0.744 eV, at Γ.

A semilocal functional tends to make gaps too narrow, so the levels were calculated again in the hybrid HSE06. A gap needs fewer k-points than a spectrum does. It was run at 500 eV on a 2×2×1 mesh, with the band edges' own points added at no weight where the mesh lacks them. r²SCAN was run first with the same settings and no rVV10, to give the starting orbitals and a gap to compare with.

```
 k-point     2 :       0.5000    0.0000    0.0000
  band No.  band energies     occupation
    255       0.8340      2.00000
    256       1.0083      2.00000
    257       2.1376      0.00000
    258       2.3272      0.00000
 k-point     1 :       0.0000    0.0000    0.0000
  band No.  band energies     occupation
    255       0.8476      2.00000
    256       1.0024      2.00000
    257       1.7653      0.00000
    258       2.4272      0.00000
```

Its gap is 1.7653 − 1.0083 = 0.757 eV, and its least direct gap among these few points 0.763 eV. The hybrid then took these settings and cycles.

```
ENCUT = 500
NBANDS = 288
GGA = PE
LHFCALC = True
HFSCREEN = 0.20787
PRECFOCK = Fast
```

```
       N       E                     dE             d eps       ncg     rms          rms(c)
DAV:   1    -0.367475851937E+03   -0.36748E+03   -0.11676E+01  3904   0.209E+01    0.380E+00
DAV:   2    -0.367667190005E+03   -0.19134E+00   -0.15476E+00  4608   0.782E+00    0.293E+00
DAV:   3    -0.367659239788E+03    0.79502E-02   -0.10760E-01  3728   0.106E+00    0.238E+00
DAV:   4    -0.367651045273E+03    0.81945E-02   -0.33167E-02  3968   0.933E-01    0.188E+00
DAV:   5    -0.367646335990E+03    0.47093E-02   -0.45330E-03  2080   0.487E-01    0.140E+00
DAV:   6    -0.367644609638E+03    0.17264E-02   -0.11475E-02  2592   0.655E-01    0.114E+00
DAV:   7    -0.367643662324E+03    0.94731E-03   -0.13806E-03  1536   0.489E-01    0.862E-01
DAV:   8    -0.367643133787E+03    0.52854E-03   -0.15669E-03  1568   0.611E-01
   1 F= -.36764313E+03 E0= -.36764313E+03  d E =-.142499E-45
```

These are its levels at every point that was run.

```
 k-point     1 :       0.0000    0.0000    0.0000
  band No.  band energies     occupation
    255       0.5330      2.00000
    256       0.7134      2.00000
    257       1.9607      0.00000
    258       2.6816      0.00000
 k-point     2 :       0.5000    0.0000    0.0000
  band No.  band energies     occupation
    255       0.5057      2.00000
    256       0.7099      2.00000
    257       2.3478      0.00000
    258       2.5508      0.00000
 k-point     3 :       0.0000    0.5000    0.0000
  band No.  band energies     occupation
    255       0.5729      2.00000
    256       0.7043      2.00000
    257       2.4090      0.00000
    258       2.4915      0.00000
 k-point     4 :       0.5000    0.5000    0.0000
  band No.  band energies     occupation
    255       0.5475      2.00000
    256       0.6773      2.00000
    257       2.1677      0.00000
    258       2.4125      0.00000
```

The valence top lies at Γ and the conduction bottom at Γ, so the gap is 1.9607 − 0.7134 = 1.247 eV. Among these points the least direct gap is 1.247 eV, at Γ. At the same settings the hybrid thus changes the gap by +0.490 eV. Those settings, with no rVV10, a lower cutoff and fewer points, take the gap from r²SCAN+rVV10's 0.739 to 0.757 eV, which no error bar here covers. Against the gap of the spectrum's own bands, HSE06's lies 1.2473 − 0.7386 = 0.5087 eV higher. Moving all their empty levels up by that puts their least direct gap at 0.744 + 0.509 = 1.25 eV.

For an error bar both were run again on a 1×1×1 mesh. First r²SCAN, then HSE06:

```
 k-point     2 :       0.5000    0.0000    0.0000
  band No.  band energies     occupation
    255       0.8372      2.00000
    256       1.0099      2.00000
    257       2.1372      0.00000
    258       2.3296      0.00000
 k-point     1 :       0.0000    0.0000    0.0000
  band No.  band energies     occupation
    255       0.8510      2.00000
    256       1.0038      2.00000
    257       1.7657      0.00000
    258       2.4250      0.00000
```

```
 k-point     1 :       0.0000    0.0000    0.0000
  band No.  band energies     occupation
    255       0.5351      2.00000
    256       0.7154      2.00000
    257       1.9736      0.00000
    258       2.6823      0.00000
```

Here the gaps are 1.7657 − 1.0099 = 0.756 eV and 1.9736 − 0.7154 = 1.258 eV, so the hybrid's change is +0.502 eV. HSE06's gaps on the two meshes differ by |1.2473 − 1.2582| = 0.0109 eV.

Heavy atoms' orbitals make up part of the band edges, so r²SCAN was also run with spinors and spin–orbit coupling, self-consistently on a 1×1×1 mesh with the band edges' own points added. These are the edges without the coupling, and then with it, where each level holds one electron.

```
 k-point     2 :       0.5000    0.0000    0.0000
  band No.  band energies     occupation
    255       0.8372      2.00000
    256       1.0100      2.00000
    257       2.1372      0.00000
    258       2.3296      0.00000
 k-point     1 :       0.0000    0.0000    0.0000
  band No.  band energies     occupation
    255       0.8510      2.00000
    256       1.0039      2.00000
    257       1.7658      0.00000
    258       2.4250      0.00000
```

```
 k-point     1 :       0.0000    0.0000    0.0000
  band No.  band energies     occupation
    509       0.8654      1.00000
    510       0.8655      1.00000
    511       1.0431      1.00000
    512       1.0431      1.00000
    513       1.7685      0.00000
    514       1.7686      0.00000
    515       2.4245      0.00000
    516       2.4245      0.00000
```

The gap goes from 1.7658 − 1.0100 = 0.756 eV to 1.7685 − 1.0431 = 0.725 eV, a change of -0.030 eV. Added to HSE06's gap, that gives 1.22 eV. The spectrum below leaves the coupling out.

#### Which transitions are allowed

A transition's oscillator strength along an axis is f = ΔE |r|² / (ħ²/2m), with r the dipole between its two states, read from VASP's file WAVEDER. It is added up over degenerate levels, for one spin. ħ²/2m is 3.810 eV Å². Here and below, physical constants are CODATA's. V1 is the highest filled band and C1 the lowest empty one. Here a transition counts as allowed if f reaches 0.05 along some axis, as forbidden if it stays under 0.001, and as weak in between. These are the lowest at the points of the further run, among those from at most the 11 highest filled bands to at most the 7 lowest empty ones, with r²SCAN+rVV10's own energies.

At (0.25, 0.25, 0.25):

| ΔE (eV) | From | To | r² along x, y, z (Å²) | f along x | f along y | f along z | Kind |
| --- | --- | --- | --- | --- | --- | --- | --- |
| 1.181 | V1 (Se p 90%) | C1 (Se p 43% and Ge s 28%) | 0.1134, 0.1651, 0.3726 | 0.0351 | 0.0512 | 0.1154 | allowed |
| 1.290 | V2 (Se p 90%) | C1 (Se p 43% and Ge s 28%) | 0.2619, 0.0725, 0.0522 | 0.0887 | 0.0245 | 0.0177 | allowed |
| 1.328 | V3 (Se p 90%) | C1 (Se p 43% and Ge s 28%) | 0.0231, 0.0296, 0.1622 | 0.0080 | 0.0103 | 0.0565 | allowed |
| 1.372 | V4 (Se p 89%) | C1 (Se p 43% and Ge s 28%) | 0.0029, 0.7016, 0.1397 | 0.0010 | 0.2526 | 0.0503 | allowed |
| 1.484 | V5 (Se p 88%) | C1 (Se p 43% and Ge s 28%) | 0.6210, 2.2748, 0.0593 | 0.2419 | 0.8860 | 0.0231 | allowed |
| 1.579 | V1 (Se p 90%) | C2 (Se p 41% and Ge s 30%) | 0.0065, 0.0416, 0.1906 | 0.0027 | 0.0172 | 0.0790 | allowed |
| 1.610 | V6 (Se p 88%) | C1 (Se p 43% and Ge s 28%) | 0.1302, 0.0868, 0.0447 | 0.0550 | 0.0367 | 0.0189 | allowed |
| 1.650 | V7 (Se p 87%) | C1 (Se p 43% and Ge s 28%) | 0.1350, 0.0148, 0.4168 | 0.0585 | 0.0064 | 0.1805 | allowed |
| 1.654 | V1 (Se p 90%) | C3 (Se p 46% and Ge s 31%) | 0.0023, 0.0048, 0.0790 | 0.0010 | 0.0021 | 0.0343 | weak |
| 1.674 | V8 (Se p 85%) | C1 (Se p 43% and Ge s 28%) | 0.0360, 0.0011, 0.0207 | 0.0158 | 0.0005 | 0.0091 | weak |
| 1.688 | V2 (Se p 90%) | C2 (Se p 41% and Ge s 30%) | 0.0164, 0.0046, 0.1301 | 0.0073 | 0.0020 | 0.0577 | allowed |
| 1.701 | V9 (Se p 87%) | C1 (Se p 43% and Ge s 28%) | 0.0122, 0.1464, 0.0169 | 0.0054 | 0.0654 | 0.0075 | allowed |

At (0.5, 0, 0):

| ΔE (eV) | From | To | r² along x, y, z (Å²) | f along x | f along y | f along z | Kind |
| --- | --- | --- | --- | --- | --- | --- | --- |
| 1.113 | V1 (Se p 91%) | C1 (Se p 41%, Ge s 27% and Ge p 13%) | 0.0001, 0.0001, 1.5076 | 0.0000 | 0.0000 | 0.4406 | allowed |
| 1.288 | V2 (Se p 90%) | C1 (Se p 41%, Ge s 27% and Ge p 13%) | 0.0014, 0.0037, 0.0843 | 0.0005 | 0.0013 | 0.0285 | weak |
| 1.305 | V1 (Se p 91%) | C2 (Se p 40%, Ge s 26% and Ge p 13%) | 0.0015, 0.0022, 0.0115 | 0.0005 | 0.0008 | 0.0039 | weak |
| 1.348 | V3 (Se p 91%) | C1 (Se p 41%, Ge s 27% and Ge p 13%) | 0.0001, 0.0005, 0.1545 | 0.0000 | 0.0002 | 0.0546 | allowed |
| 1.392 | V4 (Se p 91%) | C1 (Se p 41%, Ge s 27% and Ge p 13%) | 0.0031, 0.0069, 0.1059 | 0.0011 | 0.0025 | 0.0387 | weak |
| 1.401 | V1 (Se p 91%) | C3 (Se p 39%, Ge s 28% and Ge p 11%) | 0.0001, 0.0002, 0.2946 | 0.0000 | 0.0001 | 0.1083 | allowed |
| 1.479 | V2 (Se p 90%) | C2 (Se p 40%, Ge s 26% and Ge p 13%) | 0.0024, 0.0015, 0.0068 | 0.0009 | 0.0006 | 0.0026 | weak |
| 1.539 | V3 (Se p 91%) | C2 (Se p 40%, Ge s 26% and Ge p 13%) | 0.0017, 0.0011, 0.2020 | 0.0007 | 0.0004 | 0.0816 | allowed |
| 1.575 | V2 (Se p 90%) | C3 (Se p 39%, Ge s 28% and Ge p 11%) | 0.0014, 0.0001, 0.1635 | 0.0006 | 0.0000 | 0.0676 | allowed |
| 1.576 | V5 (Se p 88%) | C1 (Se p 41%, Ge s 27% and Ge p 13%) | 0.5550, 0.8519, 0.0020 | 0.2295 | 0.3524 | 0.0008 | allowed |
| 1.583 | V4 (Se p 91%) | C2 (Se p 40%, Ge s 26% and Ge p 13%) | 0.0004, 0.0003, 0.0022 | 0.0002 | 0.0001 | 0.0009 | forbidden |
| 1.635 | V3 (Se p 91%) | C3 (Se p 39%, Ge s 28% and Ge p 11%) | 0.0000, 0.0001, 0.1128 | 0.0000 | 0.0001 | 0.0484 | weak |

At Γ:

| ΔE (eV) | From | To | r² along x, y, z (Å²) | f along x | f along y | f along z | Kind |
| --- | --- | --- | --- | --- | --- | --- | --- |
| 0.744 | V1 (Se p 91%) | C1 (Se p 40%, Ge s 30% and Se s 12%) | 0.0000, 0.0042, 6.5770 | 0.0000 | 0.0008 | 1.2847 | allowed |
| 0.900 | V2 (Se p 91%) | C1 (Se p 40%, Ge s 30% and Se s 12%) | 0.1207, 0.0623, 0.0095 | 0.0285 | 0.0147 | 0.0022 | weak |
| 0.951 | V3 (Se p 90%) | C1 (Se p 40%, Ge s 30% and Se s 12%) | 0.0122, 0.0183, 2.2908 | 0.0030 | 0.0046 | 0.5717 | allowed |
| 1.007 | V4 (Se p 89%) | C1 (Se p 40%, Ge s 30% and Se s 12%) | 0.0925, 1.4370, 0.1256 | 0.0245 | 0.3799 | 0.0332 | allowed |
| 1.086 | V5 (Se p 89%) | C1 (Se p 40%, Ge s 30% and Se s 12%) | 0.6744, 6.5732, 0.0000 | 0.1922 | 1.8733 | 0.0000 | allowed |
| 1.247 | V6 (Se p 86%) | C1 (Se p 40%, Ge s 30% and Se s 12%) | 3.7939, 0.0994, 0.0000 | 1.2420 | 0.0326 | 0.0000 | allowed |
| 1.360 | V7 (Se p 88%) | C1 (Se p 40%, Ge s 30% and Se s 12%) | 0.0001, 0.5604, 0.0166 | 0.0000 | 0.2001 | 0.0059 | allowed |
| 1.402 | V8 (Se p 87%) | C1 (Se p 40%, Ge s 30% and Se s 12%) | 0.1614, 0.2009, 0.0376 | 0.0594 | 0.0739 | 0.0138 | allowed |
| 1.410 | V1 (Se p 91%) | C2 (Se p 37%, Ge s 29% and Ge p 11%) | 0.0001, 0.0007, 0.6388 | 0.0000 | 0.0003 | 0.2365 | allowed |
| 1.437 | V9 (Se p 84%) | C1 (Se p 40%, Ge s 30% and Se s 12%) | 0.0014, 0.0012, 0.0606 | 0.0005 | 0.0005 | 0.0229 | weak |
| 1.455 | V10 (Se p 86%) | C1 (Se p 40%, Ge s 30% and Se s 12%) | 0.0039, 0.0003, 0.0066 | 0.0015 | 0.0001 | 0.0025 | weak |
| 1.472 | V1 (Se p 91%) | C3 (Se p 47% and Ge s 33%) | 0.0039, 0.0011, 0.0208 | 0.0015 | 0.0004 | 0.0080 | weak |

The lowest transition, at Γ, goes from Se p 91% to Se p 40%, Ge s 30% and Se s 12%. It is allowed, with f = 1.285 along z.

#### The spectrum

These are rows of VASP's imaginary part, every 0.1 eV and then every 0.5, on the 2×2×2 mesh, from just under the gap, before any shift.

```
  frequency dependent IMAGINARY DIELECTRIC FUNCTION (independent particle, no local field effects) density-density
     E(ev)      X         Y         Z
    0.500000    0.000000    0.000000    0.000000
    0.600000    0.000000    0.000000    0.000000
    0.700000    0.000000    0.000000    0.000000
    0.800000    0.000000    0.000000    0.000000
    0.900000    0.000062    0.000109    0.000225
    1.000000    0.006351    0.011172    0.022987
    1.100000    0.093639    0.157887    0.322288
    1.200000    0.279409    0.374139    0.703001
    1.300000    0.411529    0.749891    0.699424
    1.400000    0.860117    2.878886    0.839613
    1.500000    1.327870    4.241994    0.796904
    1.600000    0.902130    1.643916    1.633445
    1.700000    0.923934    0.852903    1.733630
    1.800000    1.195063    0.801347    1.220903
    1.900000    1.380019    0.753639    0.954643
    2.000000    1.110433    0.676469    0.964074
    2.100000    0.973647    0.721497    1.210712
    2.200000    0.998643    0.929218    1.760063
    2.300000    1.128780    1.038342    2.330652
    2.400000    1.388488    1.229245    2.124291
    2.500000    1.578951    1.745471    2.180596
    2.600000    1.467876    2.101978    2.787375
    2.700000    1.897000    2.740279    3.584444
    2.800000    2.486698    3.810725    4.158898
    2.900000    2.647619    4.068288    4.125546
    3.000000    2.917393    3.675163    3.746455
    3.100000    3.136754    3.356997    3.585598
    3.200000    3.160814    3.247438    3.482384
    3.300000    3.253631    3.642125    3.297065
    3.400000    3.378922    3.907698    3.306371
    3.500000    3.817393    4.217003    3.526343
    3.600000    4.506181    4.368932    3.636891
    3.700000    4.770638    4.315313    3.322085
    3.800000    4.503516    4.244949    2.984399
    3.900000    4.371880    4.184672    2.892421
    4.000000    4.591081    4.619139    3.348936
    4.100000    5.043215    5.090492    4.258098
    4.200000    5.225981    5.631888    5.523790
    4.300000    5.125769    5.664823    7.355171
    4.400000    5.279354    5.748619    8.323545
    4.500000    5.624556    5.874407    9.710620
    4.600000    6.591030    6.139881   10.897298
    4.700000    7.580781    6.655748    9.915390
    4.800000    7.958092    7.148392    8.530648
    4.900000    7.847782    7.345388    7.203008
    5.000000    7.950625    7.480177    6.514421
    5.100000    7.653768    7.188062    5.975244
    5.200000    7.637056    6.998905    5.942550
    5.300000    7.958917    7.191104    6.179808
    5.400000    7.916840    7.178237    6.597280
    5.500000    7.392727    7.166947    7.083490
    5.600000    7.318067    7.361353    7.332971
    5.700000    7.771416    7.290424    7.942777
    5.800000    7.941493    7.350590    8.470580
    5.900000    8.114214    7.216338    8.655192
    6.000000    7.884509    7.118864    8.335314
    6.100000    7.673713    7.213717    7.493149
    6.200000    7.714668    7.073358    7.012620
    6.300000    7.723544    7.056101    6.850282
    6.400000    7.669141    6.964678    6.406195
    6.500000    7.443855    7.019662    5.954557
    6.600000    7.230342    7.086724    5.655142
    6.700000    7.139345    6.944399    5.260972
    6.800000    6.995165    6.803181    4.772090
    6.900000    6.730458    6.708490    4.581416
    7.000000    6.346386    6.488589    4.678616
    7.100000    5.985033    5.917979    4.590894
    7.200000    5.657431    5.429762    4.423629
    7.300000    5.415969    5.086408    4.457281
    7.400000    5.233424    4.774339    4.148169
    7.500000    4.931630    4.695906    3.704470
    7.600000    4.442369    4.599058    3.613988
    7.700000    4.034835    4.295324    3.679552
    7.800000    3.906543    4.200358    3.759697
    7.900000    3.762712    4.050674    3.666548
    8.000000    3.672718    4.005152    3.639976
    8.100000    3.644283    3.901067    3.682319
    8.200000    3.607058    3.920944    3.687045
    8.300000    3.414135    3.853518    3.705131
    8.400000    3.256633    3.598911    3.716972
    8.500000    3.167901    3.371954    3.779499
    8.600000    3.116434    3.230207    3.710640
    8.700000    3.122249    3.028269    3.582242
    8.800000    3.003817    2.905301    3.373417
    8.900000    2.843720    2.754382    3.312207
    9.000000    2.689108    2.735610    3.162867
    9.100000    2.599592    2.817550    2.927630
    9.200000    2.579686    2.776046    2.771654
    9.300000    2.573964    2.696263    2.704715
    9.400000    2.626632    2.608882    2.629294
    9.500000    2.554065    2.587066    2.515734
    9.600000    2.546789    2.586723    2.507638
    9.700000    2.595893    2.552674    2.540519
    9.800000    2.548588    2.558794    2.518801
    9.900000    2.461443    2.544120    2.415202
   10.000000    2.470945    2.420582    2.379654
   10.100000    2.428601    2.418237    2.370693
   10.200000    2.345298    2.362463    2.390904
   10.300000    2.370006    2.293783    2.380502
   10.400000    2.260693    2.210083    2.408405
   10.500000    2.208135    2.143593    2.436984
   10.600000    2.190665    2.087776    2.324209
   10.700000    2.086908    2.125076    2.206586
   11.000000    1.848815    1.976895    1.974815
   11.500000    1.679812    1.769027    1.854364
   12.000000    1.491663    1.497132    1.607975
   12.500000    1.359391    1.376229    1.342061
   13.000000    1.219012    1.187493    1.120559
   13.500000    1.004786    0.985241    1.040256
   14.000000    0.818049    0.826675    0.853688
   14.500000    0.662315    0.673385    0.784747
   15.000000    0.595956    0.631069    0.713778
   15.500000    0.550936    0.581236    0.623725
   16.000000    0.507797    0.517365    0.544802
   16.500000    0.463412    0.472288    0.512018
   17.000000    0.440050    0.445365    0.466199
   17.500000    0.423278    0.414651    0.422366
   18.000000    0.392153    0.371797    0.358524
   18.500000    0.359788    0.378698    0.354846
   19.000000    0.339275    0.339566    0.382414
   19.500000    0.320420    0.325659    0.350731
   20.000000    0.352948    0.358532    0.373696
   20.500000    0.475725    0.530667    0.408053
   21.000000    0.518813    0.507674    0.487032
   21.500000    0.481037    0.510734    0.400724
   22.000000    0.325944    0.299918    0.338685
   22.500000    0.248623    0.215802    0.251183
   23.000000    0.163254    0.167351    0.199690
```

Every transition under 30 eV was moved up by the 0.509 eV that brings the gap to HSE06's, with its dipole kept, and ε₁ was found again. That takes the mean static permittivity from 6.43 to 5.87, with principal values from 5.67 to 6.01.

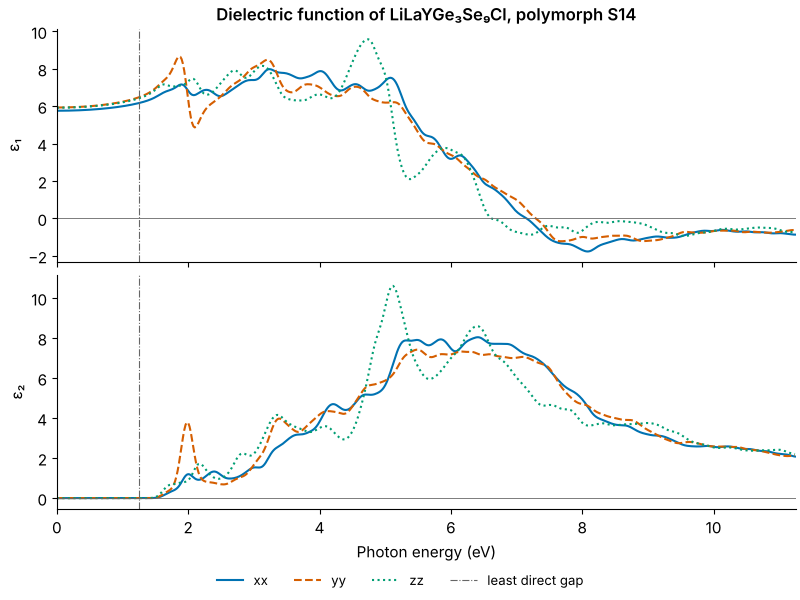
The real (top) and imaginary (bottom) diagonal parts of the dielectric tensor from independent transitions in r²SCAN+rVV10, moved up by 0.51 eV to HSE06's gap, smoothed by 0.05 eV.

The table gives the tensor that results, in the axes above, each value as a mean over 0.02 eV. The complex index is n + ik = √ε, the absorption coefficient is α = 4πk/λ, and the reflectance face on is |(√ε − 1)/(√ε + 1)|². In the table n, k and α are those of the mean of the tensor's diagonal, and R is the mean over its three principal polarisations.

| Energy (eV) | ε₁ xx | ε₁ yy | ε₁ zz | ε₁ xy | ε₁ xz | ε₁ yz | ε₂ xx | ε₂ yy | ε₂ zz | ε₂ xy | ε₂ xz | ε₂ yz | n | k | α (1/µm) | R (%) |
| --- | --- | --- | --- | --- | --- | --- | --- | --- | --- | --- | --- | --- | --- | --- | --- | --- |
| 0.0 | 5.76 | 5.93 | 5.92 | -0.15 | 0.00 | -0.01 | 0.00 | 0.00 | 0.00 | 0.00 | 0.00 | 0.00 | 2.423 | 0.000 | 0.00 | 17.3 |
| 0.3 | 5.78 | 5.95 | 5.94 | -0.15 | 0.00 | -0.01 | 0.00 | 0.00 | 0.00 | 0.00 | 0.00 | 0.00 | 2.427 | 0.000 | 0.00 | 17.3 |
| 0.4 | 5.79 | 5.97 | 5.96 | -0.15 | 0.00 | -0.01 | 0.00 | 0.00 | 0.00 | 0.00 | 0.00 | 0.00 | 2.431 | 0.000 | 0.00 | 17.4 |
| 0.5 | 5.81 | 6.00 | 5.98 | -0.15 | 0.00 | -0.01 | 0.00 | 0.00 | 0.00 | 0.00 | 0.00 | 0.00 | 2.435 | 0.000 | 0.00 | 17.5 |
| 0.6 | 5.84 | 6.03 | 6.01 | -0.16 | 0.00 | -0.01 | 0.00 | 0.00 | 0.00 | 0.00 | 0.00 | 0.00 | 2.441 | 0.000 | 0.00 | 17.5 |
| 0.7 | 5.87 | 6.07 | 6.05 | -0.16 | 0.00 | -0.01 | 0.00 | 0.00 | 0.00 | 0.00 | 0.00 | 0.00 | 2.448 | 0.000 | 0.00 | 17.6 |
| 0.8 | 5.90 | 6.12 | 6.09 | -0.17 | 0.00 | -0.01 | 0.00 | 0.00 | 0.00 | 0.00 | 0.00 | 0.00 | 2.457 | 0.000 | 0.00 | 17.8 |
| 0.9 | 5.95 | 6.17 | 6.14 | -0.17 | 0.00 | -0.01 | 0.00 | 0.00 | 0.00 | 0.00 | 0.00 | 0.00 | 2.467 | 0.000 | 0.00 | 17.9 |
| 1.0 | 6.00 | 6.24 | 6.20 | -0.18 | 0.00 | -0.01 | 0.00 | 0.00 | 0.00 | 0.00 | 0.00 | 0.00 | 2.479 | 0.000 | 0.00 | 18.1 |
| 1.1 | 6.06 | 6.32 | 6.28 | -0.19 | 0.00 | -0.01 | 0.00 | 0.00 | 0.00 | 0.00 | 0.00 | 0.00 | 2.493 | 0.000 | 0.00 | 18.3 |
| 1.2 | 6.13 | 6.42 | 6.37 | -0.21 | 0.00 | -0.02 | 0.00 | 0.00 | 0.00 | 0.00 | 0.00 | 0.00 | 2.511 | 0.000 | 0.00 | 18.5 |
| 1.3 | 6.21 | 6.54 | 6.48 | -0.23 | -0.01 | -0.02 | 0.00 | 0.00 | 0.00 | 0.00 | 0.00 | 0.00 | 2.532 | 0.000 | 0.00 | 18.8 |
| 1.4 | 6.32 | 6.70 | 6.62 | -0.25 | -0.01 | -0.02 | 0.00 | 0.00 | 0.00 | 0.00 | 0.00 | 0.00 | 2.559 | 0.000 | 0.00 | 19.2 |
| 1.5 | 6.47 | 6.94 | 6.86 | -0.27 | -0.01 | -0.02 | 0.01 | 0.01 | 0.02 | 0.01 | 0.00 | 0.00 | 2.600 | 0.002 | 0.03 | 19.7 |
| 1.6 | 6.69 | 7.29 | 7.21 | -0.31 | -0.01 | -0.02 | 0.08 | 0.14 | 0.29 | 0.08 | 0.00 | 0.01 | 2.658 | 0.032 | 0.52 | 20.5 |
| 1.7 | 6.84 | 7.57 | 7.09 | -0.58 | -0.02 | -0.04 | 0.28 | 0.36 | 0.70 | 0.13 | -0.02 | 0.04 | 2.678 | 0.083 | 1.44 | 20.8 |
| 1.8 | 6.96 | 8.30 | 7.06 | -0.93 | 0.03 | -0.16 | 0.40 | 0.63 | 0.68 | -0.09 | -0.01 | 0.00 | 2.730 | 0.104 | 1.90 | 21.4 |
| 1.9 | 7.28 | 9.00 | 7.09 | -1.33 | -0.02 | -0.06 | 0.76 | 2.57 | 0.82 | -1.00 | 0.06 | -0.19 | 2.802 | 0.247 | 4.76 | 22.6 |
| 2.0 | 6.78 | 6.15 | 7.32 | 0.20 | -0.10 | 0.05 | 1.35 | 4.38 | 0.79 | -2.07 | 0.01 | -0.07 | 2.630 | 0.413 | 8.37 | 22.6 |
| 2.1 | 6.54 | 4.55 | 7.57 | 1.23 | -0.08 | 0.01 | 0.92 | 1.87 | 1.51 | -0.72 | -0.12 | -0.07 | 2.510 | 0.285 | 6.08 | 19.3 |
| 2.2 | 6.81 | 5.50 | 6.74 | 0.92 | 0.08 | 0.06 | 0.91 | 0.87 | 1.80 | -0.02 | -0.12 | -0.05 | 2.531 | 0.236 | 5.26 | 19.1 |
| 2.3 | 6.92 | 6.01 | 6.58 | 0.63 | 0.07 | 0.05 | 1.19 | 0.80 | 1.26 | 0.42 | -0.02 | 0.00 | 2.558 | 0.211 | 4.93 | 19.4 |
| 2.4 | 6.67 | 6.25 | 6.82 | 0.06 | 0.11 | 0.02 | 1.39 | 0.76 | 0.98 | 0.62 | 0.02 | 0.02 | 2.573 | 0.203 | 4.94 | 19.7 |
| 2.5 | 6.48 | 6.52 | 7.27 | -0.37 | -0.01 | -0.04 | 1.14 | 0.68 | 0.96 | 0.28 | 0.11 | 0.00 | 2.606 | 0.178 | 4.50 | 20.0 |
| 2.6 | 6.73 | 6.91 | 7.67 | -0.29 | -0.07 | -0.03 | 0.96 | 0.70 | 1.18 | -0.05 | -0.01 | -0.07 | 2.671 | 0.177 | 4.67 | 20.9 |
| 2.7 | 6.96 | 7.21 | 8.00 | -0.17 | -0.01 | 0.04 | 0.99 | 0.92 | 1.73 | -0.07 | -0.02 | -0.06 | 2.728 | 0.222 | 6.07 | 21.7 |
| 2.8 | 7.22 | 7.40 | 7.69 | -0.19 | -0.04 | -0.01 | 1.11 | 1.04 | 2.31 | -0.02 | 0.00 | -0.04 | 2.740 | 0.272 | 7.71 | 22.1 |
| 2.9 | 7.40 | 7.80 | 7.44 | -0.27 | -0.03 | 0.10 | 1.35 | 1.19 | 2.12 | -0.09 | -0.08 | -0.12 | 2.761 | 0.281 | 8.27 | 22.4 |
| 3.0 | 7.38 | 8.11 | 7.87 | -0.26 | 0.04 | 0.14 | 1.58 | 1.69 | 2.16 | -0.14 | -0.06 | 0.05 | 2.809 | 0.322 | 9.78 | 23.1 |
| 3.1 | 7.52 | 8.24 | 8.18 | -0.34 | 0.02 | 0.03 | 1.47 | 2.06 | 2.70 | -0.21 | -0.01 | 0.06 | 2.848 | 0.365 | 11.46 | 23.8 |
| 3.2 | 8.04 | 8.57 | 8.11 | -0.29 | -0.03 | 0.01 | 1.85 | 2.69 | 3.49 | -0.40 | -0.08 | 0.03 | 2.907 | 0.460 | 14.93 | 24.9 |
| 3.3 | 7.91 | 8.25 | 7.54 | -0.18 | 0.12 | 0.02 | 2.45 | 3.74 | 4.11 | -0.47 | -0.13 | 0.00 | 2.873 | 0.598 | 19.99 | 25.3 |
| 3.4 | 7.78 | 7.25 | 6.71 | -0.05 | 0.16 | 0.04 | 2.60 | 4.06 | 4.18 | -0.47 | 0.03 | 0.03 | 2.769 | 0.653 | 22.50 | 24.5 |
| 3.5 | 7.77 | 6.80 | 6.39 | -0.02 | 0.05 | 0.02 | 2.89 | 3.69 | 3.77 | -0.50 | 0.09 | 0.00 | 2.719 | 0.634 | 22.51 | 23.7 |
| 3.6 | 7.62 | 6.70 | 6.31 | 0.17 | -0.01 | 0.07 | 3.14 | 3.40 | 3.61 | -0.51 | 0.05 | 0.09 | 2.696 | 0.627 | 22.89 | 23.3 |
| 3.7 | 7.45 | 7.00 | 6.31 | 0.23 | -0.02 | -0.12 | 3.18 | 3.26 | 3.48 | -0.37 | 0.00 | 0.12 | 2.701 | 0.612 | 22.96 | 23.3 |
| 3.8 | 7.56 | 7.21 | 6.31 | 0.27 | 0.01 | -0.13 | 3.23 | 3.59 | 3.32 | -0.33 | -0.03 | -0.10 | 2.723 | 0.621 | 23.93 | 23.6 |
| 3.9 | 7.67 | 7.15 | 6.57 | 0.25 | 0.06 | 0.05 | 3.38 | 3.88 | 3.30 | -0.20 | -0.04 | -0.11 | 2.746 | 0.641 | 25.34 | 24.0 |
| 4.0 | 7.93 | 7.04 | 6.66 | 0.18 | 0.08 | 0.09 | 3.78 | 4.20 | 3.51 | -0.26 | 0.01 | 0.04 | 2.772 | 0.691 | 28.00 | 24.6 |
| 4.1 | 7.75 | 6.75 | 6.51 | 0.35 | 0.07 | -0.06 | 4.46 | 4.37 | 3.65 | -0.26 | 0.03 | 0.08 | 2.752 | 0.756 | 31.40 | 24.8 |
| 4.2 | 7.18 | 6.57 | 6.38 | 0.37 | 0.05 | -0.10 | 4.77 | 4.32 | 3.37 | -0.01 | 0.02 | -0.07 | 2.702 | 0.768 | 32.71 | 24.4 |
| 4.3 | 6.79 | 6.50 | 6.73 | 0.13 | 0.13 | 0.04 | 4.55 | 4.27 | 3.01 | 0.07 | 0.03 | -0.11 | 2.685 | 0.734 | 31.98 | 24.0 |
| 4.4 | 6.93 | 6.75 | 7.48 | 0.00 | 0.08 | 0.05 | 4.36 | 4.16 | 2.88 | -0.08 | 0.16 | -0.01 | 2.744 | 0.692 | 30.88 | 24.4 |
| 4.5 | 7.18 | 7.05 | 8.36 | 0.07 | -0.03 | -0.01 | 4.55 | 4.57 | 3.29 | -0.21 | 0.11 | -0.02 | 2.839 | 0.729 | 33.24 | 25.8 |
| 4.6 | 7.17 | 7.05 | 9.17 | 0.09 | 0.01 | 0.04 | 5.01 | 5.06 | 4.16 | -0.22 | 0.05 | -0.07 | 2.909 | 0.815 | 38.01 | 27.2 |
| 4.7 | 6.84 | 6.75 | 9.58 | 0.21 | 0.04 | 0.06 | 5.22 | 5.58 | 5.42 | -0.35 | 0.09 | -0.02 | 2.928 | 0.923 | 43.97 | 28.1 |
| 4.8 | 6.83 | 6.36 | 9.53 | 0.33 | -0.01 | 0.07 | 5.13 | 5.65 | 7.18 | -0.21 | 0.15 | -0.04 | 2.935 | 1.020 | 49.65 | 28.8 |
| 4.9 | 7.00 | 6.26 | 8.42 | 0.32 | -0.09 | 0.11 | 5.27 | 5.75 | 8.31 | -0.22 | 0.12 | 0.07 | 2.907 | 1.108 | 55.04 | 29.3 |
| 5.0 | 7.37 | 6.18 | 7.92 | 0.44 | -0.10 | -0.01 | 5.55 | 5.85 | 9.49 | -0.13 | 0.04 | 0.09 | 2.928 | 1.190 | 60.29 | 30.3 |
| 5.1 | 7.60 | 6.21 | 5.68 | 0.41 | -0.06 | -0.05 | 6.49 | 6.09 | 10.89 | -0.13 | 0.03 | 0.00 | 2.886 | 1.355 | 70.03 | 31.9 |
| 5.2 | 7.08 | 6.22 | 3.29 | 0.65 | -0.08 | 0.03 | 7.55 | 6.61 | 10.07 | 0.04 | 0.07 | -0.02 | 2.767 | 1.459 | 76.92 | 32.7 |
| 5.3 | 6.01 | 5.68 | 2.23 | 0.46 | -0.16 | -0.02 | 7.94 | 7.16 | 8.65 | 0.30 | -0.01 | 0.05 | 2.628 | 1.506 | 80.90 | 32.5 |
| 5.4 | 5.45 | 5.18 | 2.05 | 0.40 | -0.04 | -0.11 | 7.83 | 7.32 | 7.27 | 0.37 | -0.12 | -0.11 | 2.531 | 1.476 | 80.78 | 31.4 |
| 5.5 | 4.93 | 4.60 | 2.37 | 0.14 | 0.08 | 0.12 | 7.96 | 7.47 | 6.56 | 0.49 | 0.01 | -0.20 | 2.480 | 1.478 | 82.39 | 30.8 |
| 5.6 | 4.42 | 4.06 | 2.73 | -0.02 | -0.05 | 0.22 | 7.68 | 7.22 | 6.00 | 0.36 | 0.13 | -0.01 | 2.413 | 1.444 | 81.97 | 29.7 |
| 5.7 | 4.41 | 4.02 | 3.29 | -0.17 | -0.17 | 0.13 | 7.62 | 6.98 | 5.93 | 0.24 | -0.01 | 0.10 | 2.428 | 1.410 | 81.44 | 29.2 |
| 5.8 | 4.10 | 3.91 | 3.65 | -0.05 | -0.09 | 0.06 | 7.93 | 7.18 | 6.16 | 0.02 | -0.11 | 0.11 | 2.446 | 1.449 | 85.20 | 29.9 |
| 5.9 | 3.44 | 3.56 | 3.80 | 0.03 | 0.00 | 0.01 | 7.93 | 7.20 | 6.56 | 0.16 | -0.11 | 0.09 | 2.416 | 1.496 | 89.45 | 30.5 |
| 6.0 | 3.10 | 3.40 | 3.69 | -0.16 | 0.06 | -0.01 | 7.44 | 7.15 | 7.02 | 0.14 | -0.08 | 0.06 | 2.383 | 1.512 | 91.92 | 30.6 |
| 6.1 | 3.39 | 3.21 | 3.51 | -0.16 | 0.05 | -0.02 | 7.29 | 7.32 | 7.30 | -0.11 | -0.01 | 0.03 | 2.388 | 1.528 | 94.50 | 30.9 |
| 6.2 | 3.31 | 2.82 | 3.35 | 0.02 | 0.05 | 0.02 | 7.75 | 7.31 | 7.89 | -0.18 | 0.01 | -0.03 | 2.391 | 1.600 | 100.52 | 32.0 |
| 6.3 | 2.88 | 2.60 | 2.60 | 0.15 | 0.02 | 0.10 | 7.93 | 7.33 | 8.43 | -0.13 | 0.03 | 0.04 | 2.349 | 1.681 | 107.33 | 33.1 |
| 6.4 | 2.45 | 2.22 | 1.69 | 0.20 | 0.06 | 0.02 | 8.08 | 7.23 | 8.66 | -0.05 | 0.05 | 0.16 | 2.279 | 1.753 | 113.70 | 34.0 |
| 6.5 | 1.87 | 2.14 | 0.58 | 0.27 | -0.05 | -0.11 | 7.93 | 7.13 | 8.38 | 0.02 | 0.17 | 0.04 | 2.178 | 1.793 | 118.13 | 34.6 |
| 6.6 | 1.70 | 1.85 | -0.03 | 0.25 | -0.22 | 0.00 | 7.69 | 7.22 | 7.57 | 0.22 | -0.01 | -0.06 | 2.093 | 1.791 | 119.79 | 34.7 |
| 6.7 | 1.47 | 1.60 | -0.06 | 0.05 | -0.06 | 0.08 | 7.72 | 7.08 | 7.03 | 0.25 | -0.19 | 0.03 | 2.043 | 1.781 | 120.93 | 34.5 |
| 6.8 | 1.17 | 1.40 | -0.26 | -0.05 | 0.11 | 0.00 | 7.70 | 7.07 | 6.87 | 0.12 | -0.11 | 0.11 | 2.003 | 1.800 | 124.09 | 34.9 |
| 6.9 | 0.77 | 1.18 | -0.62 | 0.08 | 0.10 | -0.07 | 7.71 | 6.99 | 6.47 | 0.00 | 0.06 | 0.03 | 1.939 | 1.820 | 127.31 | 35.4 |
| 7.0 | 0.34 | 1.01 | -0.72 | 0.14 | -0.02 | 0.01 | 7.48 | 7.01 | 6.01 | 0.23 | 0.09 | -0.04 | 1.877 | 1.820 | 129.15 | 35.5 |
| 7.1 | 0.11 | 0.69 | -0.81 | -0.10 | -0.07 | 0.07 | 7.23 | 7.08 | 5.67 | 0.20 | -0.02 | 0.06 | 1.825 | 1.826 | 131.37 | 35.8 |
| 7.2 | -0.10 | 0.28 | -0.89 | -0.05 | 0.03 | -0.02 | 7.13 | 6.97 | 5.28 | 0.05 | -0.03 | 0.08 | 1.765 | 1.831 | 133.60 | 36.1 |
| 7.3 | -0.46 | -0.03 | -0.81 | -0.01 | -0.02 | -0.04 | 6.99 | 6.80 | 4.81 | 0.10 | 0.02 | 0.04 | 1.700 | 1.823 | 134.89 | 36.1 |
| 7.4 | -0.79 | -0.29 | -0.47 | -0.09 | -0.02 | -0.02 | 6.75 | 6.70 | 4.58 | 0.06 | -0.06 | 0.00 | 1.661 | 1.810 | 135.77 | 35.7 |
| 7.5 | -1.11 | -0.82 | -0.36 | -0.03 | 0.09 | 0.05 | 6.41 | 6.54 | 4.68 | -0.08 | -0.03 | 0.02 | 1.606 | 1.829 | 139.05 | 36.4 |
| 7.6 | -1.27 | -1.20 | -0.50 | 0.15 | 0.05 | 0.01 | 6.02 | 5.97 | 4.60 | 0.01 | 0.08 | 0.12 | 1.521 | 1.818 | 140.03 | 36.8 |
| 7.7 | -1.36 | -1.23 | -0.46 | 0.04 | -0.01 | -0.08 | 5.67 | 5.46 | 4.42 | 0.20 | 0.05 | 0.08 | 1.460 | 1.774 | 138.49 | 36.3 |
| 7.8 | -1.35 | -1.19 | -0.51 | -0.12 | 0.01 | -0.08 | 5.43 | 5.11 | 4.47 | 0.07 | 0.06 | 0.02 | 1.430 | 1.750 | 138.32 | 36.1 |
| 7.9 | -1.50 | -1.09 | -0.81 | 0.03 | -0.04 | -0.05 | 5.27 | 4.80 | 4.20 | -0.08 | 0.08 | -0.01 | 1.370 | 1.736 | 139.01 | 36.4 |
| 8.0 | -1.69 | -0.96 | -0.68 | 0.16 | -0.06 | -0.02 | 4.96 | 4.69 | 3.72 | 0.09 | 0.02 | 0.02 | 1.320 | 1.689 | 136.96 | 35.7 |
| 8.1 | -1.81 | -1.07 | -0.35 | 0.02 | -0.03 | -0.05 | 4.48 | 4.62 | 3.60 | 0.20 | 0.03 | 0.02 | 1.283 | 1.650 | 135.43 | 35.1 |
| 8.2 | -1.58 | -1.07 | -0.18 | -0.07 | -0.05 | -0.07 | 4.05 | 4.31 | 3.68 | 0.16 | 0.04 | -0.02 | 1.261 | 1.591 | 132.25 | 34.0 |
| 8.3 | -1.38 | -0.99 | -0.19 | -0.13 | -0.07 | 0.00 | 3.92 | 4.21 | 3.77 | 0.09 | 0.01 | -0.04 | 1.265 | 1.567 | 131.83 | 33.4 |
| 8.4 | -1.29 | -0.95 | -0.25 | -0.07 | -0.04 | 0.01 | 3.78 | 4.06 | 3.67 | -0.04 | 0.01 | 0.01 | 1.244 | 1.542 | 131.27 | 32.9 |
| 8.5 | -1.18 | -0.92 | -0.16 | 0.06 | -0.08 | 0.02 | 3.67 | 4.01 | 3.63 | 0.05 | 0.02 | 0.03 | 1.244 | 1.516 | 130.57 | 32.2 |
| 8.6 | -1.08 | -0.92 | -0.14 | -0.04 | -0.09 | -0.02 | 3.64 | 3.91 | 3.68 | 0.13 | -0.03 | 0.07 | 1.245 | 1.504 | 131.13 | 31.9 |
| 8.7 | -1.15 | -0.91 | -0.18 | -0.06 | -0.05 | -0.05 | 3.62 | 3.92 | 3.69 | 0.07 | -0.06 | 0.05 | 1.239 | 1.511 | 133.21 | 32.2 |
| 8.8 | -1.20 | -1.10 | -0.21 | -0.08 | -0.02 | -0.07 | 3.42 | 3.87 | 3.71 | 0.08 | -0.04 | 0.06 | 1.209 | 1.516 | 135.25 | 32.8 |
| 8.9 | -1.10 | -1.23 | -0.27 | -0.10 | -0.05 | -0.11 | 3.26 | 3.62 | 3.72 | 0.06 | -0.03 | 0.00 | 1.177 | 1.501 | 135.36 | 32.9 |
| 9.0 | -1.04 | -1.19 | -0.39 | -0.12 | -0.02 | -0.07 | 3.18 | 3.39 | 3.77 | 0.03 | -0.08 | -0.04 | 1.159 | 1.488 | 135.74 | 32.9 |
| 9.1 | -0.96 | -1.18 | -0.56 | -0.09 | 0.01 | -0.05 | 3.12 | 3.24 | 3.71 | 0.00 | -0.03 | -0.03 | 1.135 | 1.479 | 136.42 | 32.9 |
| 9.2 | -0.97 | -1.13 | -0.73 | -0.11 | 0.00 | -0.05 | 3.12 | 3.04 | 3.60 | 0.02 | -0.03 | -0.04 | 1.106 | 1.471 | 137.20 | 33.2 |
| 9.3 | -1.04 | -1.03 | -0.78 | -0.13 | 0.00 | -0.03 | 3.01 | 2.91 | 3.39 | -0.05 | -0.01 | -0.05 | 1.071 | 1.448 | 136.50 | 33.1 |
| 9.4 | -1.03 | -0.93 | -0.79 | -0.06 | -0.02 | 0.00 | 2.86 | 2.77 | 3.33 | -0.10 | -0.01 | -0.08 | 1.051 | 1.422 | 135.47 | 32.7 |
| 9.5 | -0.98 | -0.75 | -0.93 | -0.02 | -0.04 | 0.07 | 2.70 | 2.73 | 3.18 | -0.05 | -0.03 | -0.02 | 1.029 | 1.395 | 134.30 | 32.1 |
| 9.6 | -0.84 | -0.71 | -0.94 | -0.03 | -0.02 | 0.01 | 2.61 | 2.82 | 2.94 | -0.03 | -0.08 | 0.09 | 1.020 | 1.367 | 132.99 | 31.4 |
| 9.7 | -0.75 | -0.77 | -0.84 | -0.05 | 0.05 | -0.09 | 2.59 | 2.78 | 2.78 | -0.01 | -0.05 | 0.01 | 1.010 | 1.344 | 132.16 | 30.9 |
| 9.8 | -0.67 | -0.76 | -0.76 | -0.09 | 0.02 | -0.03 | 2.58 | 2.71 | 2.71 | -0.05 | 0.01 | -0.02 | 1.008 | 1.322 | 131.26 | 30.2 |
| 9.9 | -0.65 | -0.75 | -0.75 | -0.06 | 0.00 | -0.05 | 2.63 | 2.62 | 2.64 | -0.12 | -0.01 | -0.01 | 1.002 | 1.311 | 131.57 | 30.1 |
| 10.0 | -0.69 | -0.67 | -0.68 | -0.01 | 0.02 | -0.05 | 2.56 | 2.58 | 2.52 | -0.12 | 0.00 | -0.03 | 0.991 | 1.288 | 130.58 | 29.5 |
| 10.1 | -0.60 | -0.65 | -0.56 | 0.03 | 0.00 | -0.03 | 2.54 | 2.59 | 2.50 | -0.12 | 0.03 | -0.06 | 1.002 | 1.269 | 129.86 | 28.7 |
| 10.2 | -0.63 | -0.65 | -0.55 | 0.07 | -0.04 | 0.02 | 2.60 | 2.56 | 2.54 | -0.11 | 0.03 | -0.05 | 1.007 | 1.273 | 131.64 | 28.7 |
| 10.3 | -0.70 | -0.64 | -0.59 | 0.11 | -0.06 | 0.02 | 2.56 | 2.56 | 2.53 | -0.06 | -0.02 | -0.03 | 0.997 | 1.278 | 133.47 | 29.1 |
| 10.4 | -0.71 | -0.72 | -0.60 | 0.08 | -0.04 | 0.02 | 2.47 | 2.56 | 2.43 | 0.01 | -0.02 | -0.01 | 0.974 | 1.275 | 134.42 | 29.4 |
| 10.5 | -0.68 | -0.74 | -0.54 | 0.05 | -0.05 | 0.01 | 2.46 | 2.42 | 2.38 | -0.03 | -0.06 | 0.01 | 0.963 | 1.257 | 133.80 | 29.1 |
| 10.6 | -0.75 | -0.70 | -0.50 | 0.10 | 0.01 | 0.00 | 2.44 | 2.41 | 2.36 | -0.03 | -0.08 | 0.02 | 0.960 | 1.252 | 134.54 | 29.0 |
| 10.7 | -0.73 | -0.74 | -0.48 | 0.09 | 0.03 | -0.03 | 2.35 | 2.37 | 2.39 | 0.02 | -0.01 | 0.02 | 0.951 | 1.247 | 135.28 | 29.1 |
| 10.8 | -0.75 | -0.76 | -0.51 | 0.10 | -0.03 | -0.05 | 2.36 | 2.30 | 2.38 | 0.05 | 0.01 | 0.00 | 0.941 | 1.248 | 136.64 | 29.4 |
| 10.9 | -0.81 | -0.76 | -0.51 | 0.06 | -0.05 | -0.04 | 2.27 | 2.21 | 2.40 | 0.10 | -0.05 | -0.04 | 0.922 | 1.243 | 137.36 | 29.8 |
| 11.0 | -0.78 | -0.72 | -0.60 | 0.01 | 0.00 | -0.03 | 2.21 | 2.14 | 2.44 | 0.10 | -0.09 | -0.02 | 0.914 | 1.239 | 138.09 | 29.8 |
| 11.1 | -0.81 | -0.68 | -0.72 | -0.02 | 0.03 | -0.05 | 2.20 | 2.09 | 2.34 | 0.06 | -0.06 | -0.03 | 0.892 | 1.239 | 139.38 | 30.2 |
| 11.2 | -0.87 | -0.61 | -0.72 | -0.02 | 0.03 | -0.03 | 2.10 | 2.12 | 2.21 | 0.05 | -0.04 | -0.08 | 0.875 | 1.224 | 139.00 | 30.2 |
| 11.5 | -0.83 | -0.77 | -0.73 | -0.02 | 0.03 | 0.03 | 1.86 | 1.99 | 1.98 | -0.02 | -0.01 | -0.02 | 0.811 | 1.198 | 139.69 | 31.3 |
| 12.0 | -0.67 | -0.73 | -0.65 | -0.01 | 0.03 | -0.01 | 1.68 | 1.77 | 1.86 | 0.06 | 0.00 | -0.01 | 0.779 | 1.135 | 138.11 | 30.1 |
| 12.5 | -0.61 | -0.57 | -0.66 | -0.03 | 0.04 | 0.02 | 1.50 | 1.49 | 1.61 | -0.05 | 0.00 | -0.02 | 0.721 | 1.063 | 134.73 | 29.5 |
| 13.0 | -0.59 | -0.60 | -0.65 | 0.00 | 0.03 | 0.03 | 1.36 | 1.37 | 1.35 | 0.00 | -0.02 | 0.02 | 0.663 | 1.026 | 135.25 | 30.6 |
| 13.5 | -0.60 | -0.58 | -0.51 | 0.01 | 0.01 | 0.01 | 1.23 | 1.19 | 1.12 | 0.03 | -0.01 | 0.01 | 0.610 | 0.967 | 132.34 | 30.8 |
| 14.0 | -0.56 | -0.53 | -0.46 | -0.02 | 0.01 | 0.02 | 1.01 | 0.99 | 1.04 | 0.00 | 0.01 | 0.01 | 0.557 | 0.911 | 129.24 | 31.6 |
| 14.5 | -0.46 | -0.44 | -0.34 | -0.03 | 0.01 | 0.00 | 0.82 | 0.83 | 0.86 | 0.00 | 0.00 | -0.01 | 0.509 | 0.820 | 120.54 | 31.0 |
| 15.0 | -0.34 | -0.30 | -0.28 | -0.02 | 0.02 | -0.01 | 0.66 | 0.67 | 0.79 | -0.01 | 0.03 | 0.01 | 0.482 | 0.734 | 111.66 | 29.7 |
| 15.5 | -0.19 | -0.15 | -0.19 | -0.01 | 0.00 | -0.01 | 0.60 | 0.63 | 0.71 | -0.03 | 0.00 | 0.00 | 0.497 | 0.650 | 102.17 | 25.4 |
| 16.0 | -0.07 | -0.07 | -0.11 | 0.01 | 0.00 | 0.01 | 0.55 | 0.58 | 0.62 | -0.01 | 0.01 | -0.01 | 0.503 | 0.579 | 93.96 | 22.4 |
| 16.5 | 0.00 | -0.03 | -0.05 | 0.02 | 0.00 | 0.00 | 0.51 | 0.52 | 0.55 | -0.01 | -0.01 | -0.01 | 0.498 | 0.526 | 88.04 | 21.0 |
| 17.0 | 0.06 | 0.03 | 0.03 | 0.01 | 0.00 | 0.01 | 0.46 | 0.47 | 0.51 | 0.00 | 0.01 | -0.01 | 0.512 | 0.472 | 81.33 | 18.4 |
| 17.5 | 0.13 | 0.12 | 0.09 | 0.01 | 0.01 | -0.01 | 0.44 | 0.45 | 0.47 | 0.00 | 0.01 | 0.00 | 0.537 | 0.420 | 74.47 | 15.4 |
| 18.0 | 0.18 | 0.18 | 0.12 | 0.00 | 0.00 | 0.00 | 0.42 | 0.41 | 0.42 | 0.01 | 0.01 | 0.00 | 0.551 | 0.382 | 69.71 | 13.7 |
| 18.5 | 0.21 | 0.22 | 0.20 | 0.00 | 0.00 | 0.00 | 0.39 | 0.37 | 0.36 | 0.01 | 0.00 | -0.01 | 0.564 | 0.333 | 62.49 | 11.8 |
| 19.0 | 0.27 | 0.26 | 0.28 | -0.01 | -0.01 | 0.01 | 0.36 | 0.38 | 0.35 | 0.00 | 0.00 | 0.00 | 0.602 | 0.303 | 58.39 | 9.4 |
| 19.5 | 0.34 | 0.34 | 0.31 | -0.02 | 0.00 | 0.00 | 0.34 | 0.34 | 0.39 | -0.02 | -0.01 | 0.00 | 0.639 | 0.278 | 54.96 | 7.5 |
| 20.0 | 0.42 | 0.42 | 0.38 | 0.00 | 0.00 | -0.01 | 0.32 | 0.33 | 0.35 | 0.00 | 0.00 | 0.00 | 0.683 | 0.244 | 49.36 | 5.5 |
| 20.5 | 0.42 | 0.46 | 0.37 | 0.02 | 0.00 | 0.01 | 0.36 | 0.36 | 0.38 | -0.05 | 0.00 | 0.00 | 0.697 | 0.261 | 54.28 | 5.5 |
| 21.0 | 0.49 | 0.52 | 0.46 | 0.07 | 0.00 | 0.01 | 0.47 | 0.52 | 0.41 | -0.03 | 0.00 | 0.00 | 0.763 | 0.306 | 65.07 | 4.8 |
| 21.5 | 0.34 | 0.33 | 0.29 | 0.01 | 0.00 | -0.01 | 0.52 | 0.51 | 0.49 | 0.05 | -0.01 | 0.00 | 0.680 | 0.373 | 81.20 | 8.2 |
| 22.0 | 0.26 | 0.22 | 0.26 | -0.01 | 0.01 | -0.01 | 0.48 | 0.52 | 0.40 | 0.03 | 0.02 | 0.01 | 0.624 | 0.374 | 83.46 | 10.1 |
| 22.5 | 0.25 | 0.18 | 0.23 | -0.02 | 0.00 | -0.01 | 0.33 | 0.30 | 0.34 | 0.01 | 0.00 | -0.01 | 0.553 | 0.294 | 67.07 | 11.6 |
| 23.0 | 0.31 | 0.28 | 0.31 | -0.01 | -0.01 | 0.00 | 0.25 | 0.22 | 0.25 | 0.00 | 0.00 | 0.00 | 0.583 | 0.205 | 47.68 | 8.5 |
| 23.5 | 0.34 | 0.33 | 0.34 | -0.01 | 0.00 | 0.00 | 0.16 | 0.17 | 0.20 | -0.01 | 0.00 | 0.00 | 0.598 | 0.148 | 35.34 | 7.1 |

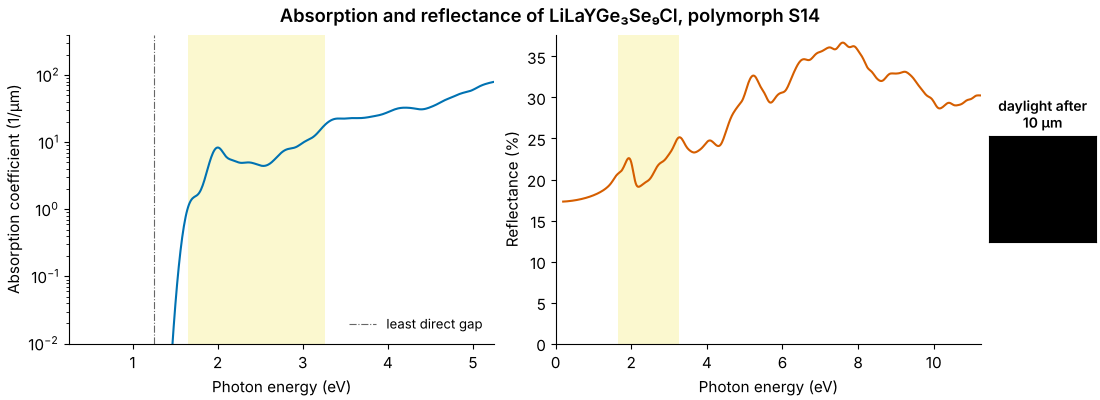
The absorption coefficient of the mean permittivity (left), and the reflectance face on as a mean over polarisations, smoothed by 0.05 eV (middle), moved up by 0.51 eV to HSE06's gap. Yellow marks the visible range. The square is the colour of daylight after 10 µm of the crystal, with no loss to reflection.

Daylight that has passed 10 µm of the crystal has the CIELAB coordinates L* 0, a* 0, b* 0, which is black. With no shift it has L* 0, a* 0, b* 0, which is black. Daylight and the eye are the CIE's standards, D65 and the observer of 1931.

These are the most prominent peaks of the mean ε₂ between bands below 11 eV, after smoothing by 0.1 eV. The shares are those of the transitions within 0.25 eV of each, by the shells on which they start and end.

| Energy (eV) | ε₂ | Largest shares |
| --- | --- | --- |
| 2.02 | 1.66 | Se p → Se p 34%, Se p → Ge s 26% and Se p → Ge p 9% |
| 5.22 | 7.88 | Se p → Se p 17%, Se p → La f 15% and Se p → Y d 11% |
| 6.38 | 7.88 | Se p → Y d 16%, Se p → Se p 16% and Se p → La d 11% |

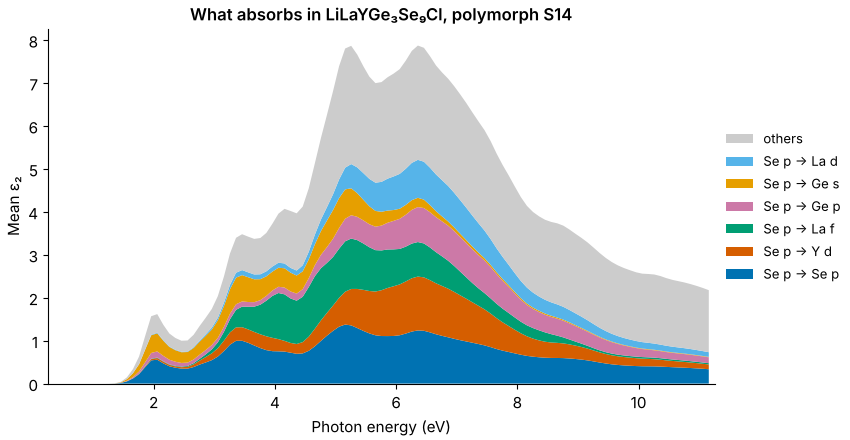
The mean ε₂, moved up by 0.51 eV to HSE06's gap, smoothed by 0.1 eV and split by the shells on which its transitions start and end. The shares are those at the coarser mesh's points, by the states' weights in the atoms' spheres.

#### Energy loss and films

A fast electron loses energy in proportion to −Im(1/ε), which peaks at a plasmon, where ε₁ passes through zero. A peak at which ε₁ stays far from zero comes from transitions between bands, and the main plasmon can lie above the range shown. Local fields, which are left out, move such peaks, and transitions above 30 eV count here only by their static part.

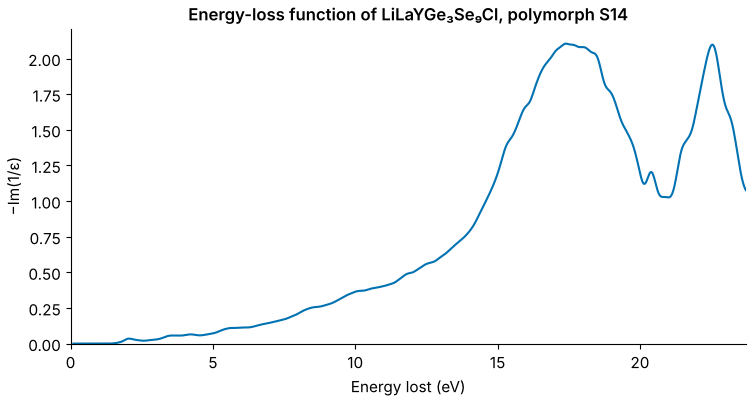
The loss function of the mean permittivity, as fast electrons would see it at small angles, moved up by 0.51 eV to HSE06's gap, smoothed by 0.1 eV.

| Peak (eV) | −Im(1/ε) | ε₁ there | ε₂ there |
| --- | --- | --- | --- |
| 17.40 | 2.11 | 0.10 | 0.45 |
| 22.54 | 2.10 | 0.22 | 0.31 |

A free-standing film of thickness d passes the share |(1 − r²) e^(iδ) / (1 − r² e^(2iδ))|² of the light, with r = (√ε − 1)/(√ε + 1) and δ = 2π √ε d/λ. The table gives it in %, for the mean permittivity.

| Wavelength (nm) | 50 nm | 200 nm | 1000 nm |
| --- | --- | --- | --- |
| 193 | 0.2 | 0.0 | 0.0 |
| 248 | 2.8 | 0.0 | 0.0 |
| 355 | 21.4 | 0.7 | 0.0 |
| 405 | 32.9 | 7.0 | 0.0 |
| 486 | 38.3 | 27.7 | 0.7 |
| 589 | 38.0 | 19.8 | 0.2 |
| 656 | 35.1 | 24.5 | 0.8 |
| 1064 | 66.5 | 96.4 | 58.8 |
| 1550 | 80.7 | 53.3 | 78.6 |
| 2500 | 91.5 | 52.5 | 97.4 |

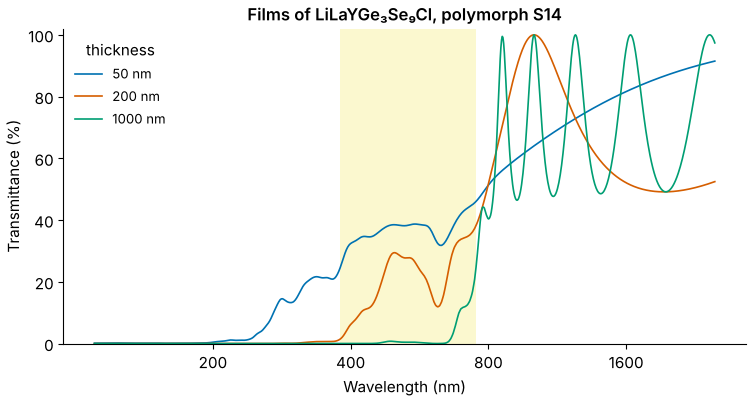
The transmittance of free-standing films of fine grains, with their interference fringes, moved up by 0.51 eV to HSE06's gap. Yellow marks the visible range.

#### Refractive index

Under the gap the principal indices are the roots of the tensor's eigenvalues, and the birefringence is the greatest less the least. The lattice's part, which lowers the index in the infrared, is left out.

| Wavelength (nm) | Least | Middle | Greatest | Mean | Birefringence |
| --- | --- | --- | --- | --- | --- |
| 1550 | 2.410 | 2.468 | 2.492 | 2.457 | 0.081 |
| 2500 | 2.393 | 2.446 | 2.467 | 2.435 | 0.074 |
| 5000 | 2.385 | 2.436 | 2.456 | 2.426 | 0.071 |

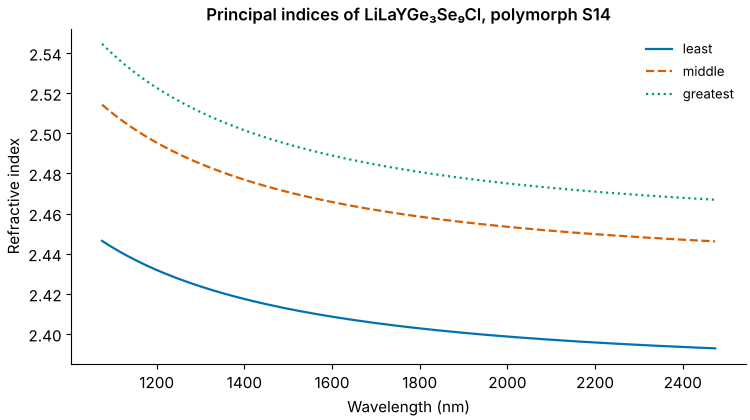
The three principal refractive indices where the crystal doesn't absorb by direct transitions, moved up by 0.51 eV to HSE06's gap. The lattice's part is left out.

Up to 0.94 eV the mean permittivity fits Sellmeier's form n² = 4.1097 + 1.7600 λ²/(λ² − 0.20833), with λ in µm, and misses by 5.4e-05 as a root mean square. From it come the group index, n − λ dn/dλ, and the dispersion of the group velocity, λ³/(2πc²) d²n/dλ². The lattice's part, which turns the dispersion negative in the infrared, is left out.

| Wavelength (nm) | Index | Group index | Dispersion (fs²/mm) |
| --- | --- | --- | --- |
| 1550 | 2.457 | 2.531 | 685 |
| 2500 | 2.435 | 2.461 | 357 |

#### Excitons

The gap is indirect, so this is the exciton between the two band edges, and not the one that light makes directly. The band structure's run gave the edges' curvatures along x, y and z, as inverse masses in units of the free electron's: 0.000, 0.189, 2.929 for holes and 1.659, 2.961, 7.255 for electrons. Their means are 1.039 and 3.958, so the reduced mass is μ = 1/(1.039 + 3.958) = 0.200. With the electronic permittivity ε = 5.87, the hydrogen model binds an exciton by 13.606 eV × μ/ε² = 79 meV, at a radius of 0.529 Å × ε/μ = 15.5 Å. The model leaves out the masses' anisotropy, and the lattice's own screening, which would lower the binding. kT at 300 K is 25.9 meV.

#### As a solar absorber

A film of thickness d with a mirror behind it absorbs the share 1 − exp(−2αd) of each energy in the standard spectrum AM1.5G (ASTM G173, 1000 W/m²), which gives its short-circuit current J. Its dark current is taken as the emission of a perfect absorber with its gap of 1.2473 eV, without spin–orbit coupling, at 300 K: J₀ = 2πq (kT)³ (x² + 2x + 2) exp(−x)/(h³c²) = 7.38e-16 mA/cm², with q the electron's charge and x the gap over kT. So a weak edge lowers the current, and isn't allowed to raise the open-circuit voltage, V = kT ln(J/J₀ + 1)/q. The efficiency is the greatest power on the diode's curve, J × V × the fill factor, over the sunlight's. All the sunlight above the gap would give 37.7 mA/cm² and 33.1%, which is Shockley and Queisser's limit. Defects, reflection and transport are left out.

| Thickness (nm) | J (mA/cm²) | Share of the light above the gap (%) | V (V) | Fill factor | Efficiency (%) |
| --- | --- | --- | --- | --- | --- |
| 50 | 9.75 | 26 | 0.960 | 0.878 | 8.2 |
| 100 | 14.89 | 39 | 0.971 | 0.879 | 12.7 |
| 200 | 19.90 | 53 | 0.978 | 0.880 | 17.1 |
| 500 | 24.22 | 64 | 0.983 | 0.881 | 21.0 |
| 1000 | 26.06 | 69 | 0.985 | 0.881 | 22.6 |
| 2000 | 27.25 | 72 | 0.986 | 0.881 | 23.7 |
| 5000 | 28.38 | 75 | 0.987 | 0.881 | 24.7 |

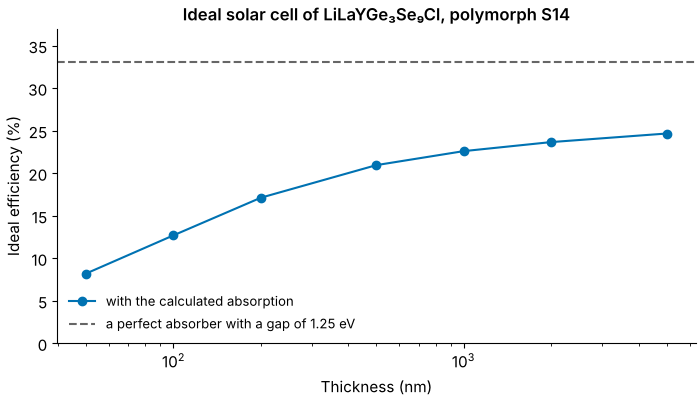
An ideal solar cell's efficiency against the film's thickness, with two passes of the light and a perfect absorber's dark current.

#### Error bars

Each value was found again from the coarser mesh's spectrum, and with the gap raised by its own error bar. Its error bar is the root of the sum of the two changes' squares. That covers the sampling of the Brillouin zone alone. The last column has each value with r²SCAN+rVV10's own gap, and so shows how much it hangs on the functional. Neither covers excitons, local fields or the lattice's motion.

|  | Finer mesh | Coarser mesh | Gap raised by its error bar | ± | With no shift |
| --- | --- | --- | --- | --- | --- |
| Mean electronic permittivity after the shift | 5.870 | 7.661 | 5.859 | 1.791 | 6.428 |
| Least principal permittivity | 5.675 | 6.223 | 5.665 | 0.549 | 6.172 |
| Greatest principal permittivity | 6.014 | 9.057 | 6.003 | 3.043 | 6.620 |
| Mean index at 1550 nm | 2.4567 | 2.9320 | 2.4542 | 0.4753 | – |
| Birefringence at 1550 nm without local fields | 0.0811 | 0.7484 | 0.0806 | 0.6673 | – |
| Energy at which absorption first reaches 1 per µm (eV) | 1.645 | 1.253 | 1.655 | 0.393 | 1.195 |
| Absorption 0.5 eV above the least direct gap (1/µm) | 1.60 | 21.78 | 1.61 | 20.18 | 1.11 |
| Absorption 1 eV above the least direct gap (1/µm) | 4.98 | 4.63 | 5.00 | 0.35 | 3.78 |
| Ideal solar efficiency of a 500 nm film (%) | 20.96 | 32.70 | 20.90 | 11.74 | 16.91 |
| Ideal solar efficiency of a 2 µm film (%) | 23.66 | 32.86 | 23.58 | 9.19 | 19.02 |
| Solar limit of a perfect absorber with the same gap (%) | 33.05 | 33.05 | 32.97 | 0.08 | 24.75 |
| Reflectance at 589 nm (%) | 19.24 | 12.84 | 19.44 | 6.40 | 21.55 |

The error bar of HSE06's gaps is the 0.0109 eV between its two meshes, and covers the mesh alone.

#### Limits

The shift rests on HSE06. Another hybrid can give another gap, which the error bars don't cover.

Local fields differ between the axes, so they can change the birefringence by far more than its error bar here. A self-consistent response to a field includes them, and this spectrum doesn't.

Gaussians at a few k-points give the absorption just above the edge as separate bumps, and what they spill under the least direct gap is cut from ε₂ but kept in ε₁. So the onset and any thin film's efficiency are rough.



Further known sources of error: the limited number of empty bands.

## Carrier masses of LiLaYGe3Se9Cl (S14)

The bands are VASP's, in r²SCAN, with a Hubbard U where the polymorph has one.

The values are those of state S14, which stands for the polymorph.

### The bands

The cell, in Å, is the one relaxed in r²SCAN+rVV10, with 64 atoms. Tensors below are in its Cartesian frame, directions in square brackets are the nearest short multiples of its vectors, within 8°, and k-points are fractions of its reciprocal vectors.

```
   12.1312     0.0187     0.0041
    5.7504    10.6934     0.0038
    0.1714    -0.0620    15.3719
```

The density was found in r²SCAN without spin–orbit coupling, in VASP, with plane waves to 500 eV on a 3×3×2 mesh. rVV10, which serves the forces, is left out.

VASP printed these iterations, with the energy, its change and the residuals:

```
       N       E                     dE             d eps       ncg     rms          rms(c)
DAV:   1    -0.992060115646E+03   -0.99206E+03   -0.14013E+01 10005   0.158E+01    0.398E+00
DAV:   2    -0.991918798679E+03    0.14132E+00   -0.14657E+00 12405   0.797E+00    0.369E+00
DAV:   3    -0.991894375900E+03    0.24423E-01   -0.23273E-01 11175   0.185E+00    0.251E+00
DAV:   4    -0.991882872662E+03    0.11503E-01   -0.10306E-01 12240   0.137E+00    0.124E+00
DAV:   5    -0.991886001473E+03   -0.31288E-02   -0.22615E-02 11160   0.600E-01    0.518E-01
DAV:   6    -0.991886414321E+03   -0.41285E-03   -0.54455E-03 12180   0.352E-01    0.370E-01
DAV:   7    -0.991886526863E+03   -0.11254E-03   -0.66766E-04  6870   0.115E-01    0.331E-01
DAV:   8    -0.991887013357E+03   -0.48649E-03   -0.29098E-04  5505   0.138E-01    0.553E-02
DAV:   9    -0.991887172627E+03   -0.15927E-03   -0.40366E-04  5850   0.129E-01    0.217E-02
DAV:  10    -0.991887316123E+03   -0.14350E-03   -0.92077E-05  4950   0.102E-01    0.125E-02
DAV:  11    -0.991887682050E+03   -0.36593E-03   -0.36257E-04  6120   0.997E-02    0.232E-02
DAV:  12    -0.991887691023E+03   -0.89736E-05   -0.70047E-05  4950   0.103E-01
   1 F= -.99188769E+03 E0= -.99188769E+03  d E =-.243314E-30
```

Transport needs the bands' slopes within a few kT of each edge, which a uniform mesh smooths over where a valley is narrow. So the levels were found on a 4×4×4 mesh, and its spacing was then halved at some of the places where a band bends sharply near an edge, the sharpest first. That gave 234 distinct k-points, 36 of them on the uniform mesh. 27 valence and 6 conduction bands come within 1.2 eV of the edges, and BoltzTraP2 fitted each by a Fourier series that reaches 227 Å in real space. The density, the levels and the fit took 20822 s on 60 CPUs (AMD EPYC).

These are the levels in eV that VASP returned at the 160 k-points that come nearest to either edge, with the nearest first. V1 is the highest valence level and C1 the lowest conduction level.

| k | V3 | V2 | V1 | C1 | C2 | C3 |
| --- | --- | --- | --- | --- | --- | --- |
| (0, 0, 0) | 0.7941 | 0.8461 | 0.9999 | 1.7582 | 2.4209 | 2.4852 |
| (0.5, 0, 0) | 0.7730 | 0.8332 | 1.0060 | 2.1308 | 2.3194 | 2.4162 |
| (0.25, −0.125, 0) | 0.7562 | 0.8535 | 1.0060 | 2.0473 | 2.3849 | 2.4203 |
| (0.375, 0, 0) | 0.7738 | 0.8345 | 1.0057 | 2.0603 | 2.3498 | 2.4457 |
| (0.125, −0.25, 0) | 0.7513 | 0.8700 | 1.0048 | 2.0578 | 2.3709 | 2.4158 |
| (0.125, −0.125, 0) | 0.7651 | 0.8559 | 1.0048 | 1.9217 | 2.4031 | 2.4956 |
| (0.375, −0.125, 0) | 0.7657 | 0.8456 | 1.0046 | 2.1337 | 2.3178 | 2.4099 |
| (0.25, 0, 0) | 0.7801 | 0.8377 | 1.0042 | 1.9304 | 2.3853 | 2.5079 |
| (0.125, −0.062, 0) | 0.7780 | 0.8486 | 1.0034 | 1.8593 | 2.4108 | 2.5298 |
| (0.188, 0, 0) | 0.7853 | 0.8400 | 1.0028 | 1.8657 | 2.3997 | 2.5354 |
| (0, 0.375, 0) | 0.7563 | 0.8776 | 1.0027 | 2.0907 | 2.3148 | 2.4319 |
| (0, 0.5, 0) | 0.7545 | 0.8819 | 1.0026 | 2.1852 | 2.2679 | 2.3915 |
| (0, 0.25, 0) | 0.7655 | 0.8665 | 1.0024 | 1.9463 | 2.3636 | 2.5039 |
| (0.25, −0.25, 0) | 0.7580 | 0.8656 | 1.0023 | 2.1458 | 2.3076 | 2.3984 |
| (0.5, 0.125, 0) | 0.7810 | 0.8337 | 1.0023 | 2.0904 | 2.3029 | 2.4556 |
| (0.125, −0.375, 0) | 0.7552 | 0.8782 | 1.0020 | 2.1688 | 2.2845 | 2.3925 |
| (0.062, −0.062, 0) | 0.7850 | 0.8490 | 1.0017 | 1.8072 | 2.4162 | 2.5365 |
| (0.125, 0, 0) | 0.7899 | 0.8427 | 1.0014 | 1.8103 | 2.4111 | 2.5350 |
| (0, 0.125, 0) | 0.7833 | 0.8532 | 1.0009 | 1.8155 | 2.4044 | 2.5384 |
| (0.062, 0, 0) | 0.7930 | 0.8451 | 1.0003 | 1.7720 | 2.4185 | 2.4981 |
| (0, 0.062, 0) | 0.7910 | 0.8481 | 1.0002 | 1.7734 | 2.4167 | 2.4988 |
| (0.188, 0.062, 0) | 0.7974 | 0.8348 | 1.0001 | 1.8242 | 2.3910 | 2.5340 |
| (0.375, 0.125, 0) | 0.7972 | 0.8233 | 0.9999 | 1.9675 | 2.3283 | 2.5227 |
| (0.062, 0.062, 0) | 0.7953 | 0.8452 | 0.9993 | 1.7647 | 2.4123 | 2.4851 |
| (0.125, 0.062, 0) | 0.7975 | 0.8403 | 0.9993 | 1.7829 | 2.4035 | 2.4974 |
| (0.125, 0.5, 0) | 0.7631 | 0.8775 | 0.9990 | 2.1375 | 2.2516 | 2.4428 |
| (0.062, 0.125, 0) | 0.7915 | 0.8492 | 0.9989 | 1.7871 | 2.3985 | 2.4993 |
| (0.125, 0.125, 0) | 0.7983 | 0.8429 | 0.9976 | 1.7831 | 2.3885 | 2.4849 |
| (0.25, 0.125, 0) | 0.8060 | 0.8261 | 0.9976 | 1.8471 | 2.3599 | 2.5340 |
| (0.375, −0.25, 0) | 0.7748 | 0.8530 | 0.9976 | 2.1323 | 2.2500 | 2.4551 |
| (0.125, 0.375, 0) | 0.7732 | 0.8689 | 0.9972 | 1.9962 | 2.2940 | 2.5164 |
| (0.188, 0.125, 0) | 0.8032 | 0.8346 | 0.9972 | 1.8046 | 2.3752 | 2.4970 |
| (0.125, 0.188, 0) | 0.7937 | 0.8488 | 0.9966 | 1.8111 | 2.3678 | 2.4997 |
| (0.125, 0.25, 0) | 0.7869 | 0.8557 | 0.9963 | 1.8611 | 2.3436 | 2.5411 |
| (0.25, −0.375, 0) | 0.7691 | 0.8699 | 0.9960 | 2.1759 | 2.2047 | 2.4501 |
| (0.125, −0.062, 0.062) | 0.7747 | 0.8453 | 0.9953 | 1.8756 | 2.4222 | 2.5423 |
| (0.188, 0.188, 0) | 0.8016 | 0.8402 | 0.9948 | 1.8112 | 2.3538 | 2.4850 |
| (0.188, 0, 0.062) | 0.7815 | 0.8376 | 0.9946 | 1.8818 | 2.4111 | 2.5476 |
| (0.5, 0.25, 0) | 0.7922 | 0.8368 | 0.9934 | 2.0211 | 2.2575 | 2.5291 |
| (0.125, 0, 0.062) | 0.7862 | 0.8395 | 0.9926 | 1.8274 | 2.4223 | 2.5379 |
| (0.062, −0.062, −0.062) | 0.7803 | 0.8436 | 0.9917 | 1.8239 | 2.4267 | 2.5392 |
| (0.125, 0, −0.062) | 0.7848 | 0.8366 | 0.9916 | 1.8270 | 2.4221 | 2.5394 |
| (0.188, 0.062, 0.062) | 0.7930 | 0.8325 | 0.9914 | 1.8409 | 2.4023 | 2.5357 |
| (0.25, 0.25, 0) | 0.8034 | 0.8388 | 0.9913 | 1.8455 | 2.3127 | 2.4855 |
| (0.25, 0.5, 0) | 0.7805 | 0.8655 | 0.9910 | 2.0531 | 2.2226 | 2.5249 |
| (0, 0.062, −0.062) | 0.7866 | 0.8429 | 0.9908 | 1.7915 | 2.4277 | 2.5031 |
| (0.375, 0.25, 0) | 0.8064 | 0.8273 | 0.9907 | 1.9099 | 2.2808 | 2.5366 |
| (0.062, 0, 0.062) | 0.7886 | 0.8410 | 0.9907 | 1.7900 | 2.4290 | 2.5020 |
| (0.062, 0.125, −0.062) | 0.7870 | 0.8430 | 0.9902 | 1.8047 | 2.4104 | 2.5033 |
| (0.062, 0, −0.062) | 0.7871 | 0.8396 | 0.9900 | 1.7899 | 2.4288 | 2.5035 |
| (0.125, 0.062, 0.062) | 0.7929 | 0.8372 | 0.9899 | 1.8005 | 2.4141 | 2.5003 |
| (0, 0, 0.062) | 0.7885 | 0.8412 | 0.9896 | 1.7766 | 2.4309 | 2.4904 |
| (0.125, 0.062, −0.062) | 0.7914 | 0.8341 | 0.9896 | 1.8005 | 2.4147 | 2.5029 |
| (0.062, 0.062, −0.062) | 0.7895 | 0.8394 | 0.9895 | 1.7829 | 2.4232 | 2.4903 |
| (0.062, 0.062, 0.062) | 0.7900 | 0.8412 | 0.9892 | 1.7828 | 2.4222 | 2.4895 |
| (0.25, 0.375, 0) | 0.7918 | 0.8545 | 0.9891 | 1.9282 | 2.2612 | 2.5429 |
| (0.375, −0.375, 0) | 0.7856 | 0.8550 | 0.9890 | 2.0694 | 2.2015 | 2.5292 |
| (0.125, 0.188, −0.062) | 0.7891 | 0.8418 | 0.9887 | 1.8281 | 2.3803 | 2.5036 |
| (0.125, 0.125, −0.062) | 0.7925 | 0.8362 | 0.9886 | 1.8008 | 2.4003 | 2.4898 |
| (0.188, 0.125, 0.062) | 0.7984 | 0.8323 | 0.9884 | 1.8215 | 2.3863 | 2.4992 |
| (0.125, 0.125, 0.062) | 0.7935 | 0.8395 | 0.9881 | 1.8006 | 2.3989 | 2.4884 |
| (0.188, 0.188, 0.062) | 0.7974 | 0.8371 | 0.9861 | 1.8278 | 2.3647 | 2.4879 |
| (0.5, 0.375, 0) | 0.7961 | 0.8426 | 0.9844 | 1.9730 | 2.2071 | 2.5403 |
| (0.375, 0.375, 0) | 0.7999 | 0.8423 | 0.9840 | 1.9183 | 2.2283 | 2.4868 |
| (0.375, 0.5, 0) | 0.7936 | 0.8513 | 0.9836 | 1.9843 | 2.1954 | 2.5428 |
| (0.5, 0.5, 0) | 0.7962 | 0.8455 | 0.9807 | 1.9576 | 2.1843 | 2.4873 |
| (0.125, −0.25, 0.125) | 0.7410 | 0.8542 | 0.9780 | 2.1129 | 2.4152 | 2.4593 |
| (0.25, −0.125, 0.125) | 0.7402 | 0.8404 | 0.9775 | 2.1029 | 2.4284 | 2.4657 |
| (0.5, 0, 0.125) | 0.7569 | 0.8165 | 0.9773 | 2.1838 | 2.3671 | 2.4562 |
| (0, 0.375, −0.125) | 0.7481 | 0.8586 | 0.9771 | 2.1442 | 2.3613 | 2.4718 |
| (0.375, −0.125, −0.125) | 0.7552 | 0.8240 | 0.9770 | 2.1853 | 2.3664 | 2.4490 |
| (0.25, −0.125, −0.125) | 0.7453 | 0.8308 | 0.9769 | 2.0996 | 2.4285 | 2.4658 |
| (0, 0.5, 0.125) | 0.7461 | 0.8634 | 0.9767 | 2.2376 | 2.3135 | 2.4302 |
| (0.375, −0.125, 0.125) | 0.7477 | 0.8325 | 0.9767 | 2.1877 | 2.3650 | 2.4498 |
| (0.125, −0.375, 0.125) | 0.7450 | 0.8625 | 0.9766 | 2.2222 | 2.3301 | 2.4320 |
| (0.375, 0, 0.125) | 0.7566 | 0.8213 | 0.9765 | 2.1147 | 2.3969 | 2.4880 |
| (0.375, 0, −0.125) | 0.7595 | 0.8142 | 0.9763 | 2.1126 | 2.3967 | 2.4886 |
| (0.125, −0.25, −0.125) | 0.7429 | 0.8483 | 0.9762 | 2.1093 | 2.4135 | 2.4615 |
| (0.25, −0.25, 0.125) | 0.7441 | 0.8520 | 0.9762 | 2.1997 | 2.3542 | 2.4380 |
| (0.25, −0.25, −0.125) | 0.7503 | 0.8427 | 0.9760 | 2.1965 | 2.3569 | 2.4361 |
| (0.125, −0.375, −0.125) | 0.7477 | 0.8568 | 0.9759 | 2.2195 | 2.3327 | 2.4303 |
| (0, 0.375, 0.125) | 0.7476 | 0.8589 | 0.9750 | 2.1412 | 2.3594 | 2.4752 |
| (0.5, 0.125, 0.125) | 0.7698 | 0.8147 | 0.9749 | 2.1424 | 2.3525 | 2.4956 |
| (0, 0.25, −0.125) | 0.7567 | 0.8467 | 0.9747 | 2.0042 | 2.4102 | 2.5467 |
| (0.125, −0.125, 0.125) | 0.7547 | 0.8401 | 0.9746 | 1.9813 | 2.4473 | 2.5425 |
| (0.125, 0.5, −0.125) | 0.7557 | 0.8558 | 0.9742 | 2.1889 | 2.2998 | 2.4809 |
| (0.5, 0.125, −0.125) | 0.7639 | 0.8183 | 0.9742 | 2.1423 | 2.3515 | 2.4970 |
| (0.125, 0.5, 0.125) | 0.7535 | 0.8617 | 0.9731 | 2.1867 | 2.2985 | 2.4847 |
| (0.25, 0, 0.125) | 0.7658 | 0.8251 | 0.9731 | 1.9892 | 2.4307 | 2.5543 |
| (0.375, −0.25, −0.125) | 0.7675 | 0.8302 | 0.9725 | 2.1811 | 2.3018 | 2.4935 |
| (0.125, −0.125, −0.125) | 0.7540 | 0.8342 | 0.9724 | 1.9786 | 2.4460 | 2.5420 |
| (0.25, 0, −0.125) | 0.7659 | 0.8159 | 0.9722 | 1.9871 | 2.4306 | 2.5535 |
| (0.125, 0.375, −0.125) | 0.7647 | 0.8461 | 0.9720 | 2.0511 | 2.3420 | 2.5564 |
| (0.25, −0.375, −0.125) | 0.7624 | 0.8465 | 0.9718 | 2.2211 | 2.2591 | 2.4878 |
| (0.375, −0.25, 0.125) | 0.7600 | 0.8391 | 0.9718 | 2.1823 | 2.2996 | 2.4956 |
| (0, 0.25, 0.125) | 0.7555 | 0.8474 | 0.9714 | 2.0015 | 2.4069 | 2.5488 |
| (0.25, −0.375, 0.125) | 0.7575 | 0.8557 | 0.9712 | 2.2222 | 2.2561 | 2.4910 |
| (0.375, 0.125, 0.125) | 0.7821 | 0.8098 | 0.9712 | 2.0233 | 2.3763 | 2.5662 |
| (0.375, 0.125, −0.125) | 0.7795 | 0.8047 | 0.9703 | 2.0225 | 2.3759 | 2.5667 |
| (0.125, 0.375, 0.125) | 0.7634 | 0.8525 | 0.9689 | 2.0488 | 2.3388 | 2.5596 |
| (0.5, 0.25, 0.125) | 0.7834 | 0.8154 | 0.9681 | 2.0734 | 2.3072 | 2.5705 |
| (0.125, 0.25, −0.125) | 0.7743 | 0.8317 | 0.9678 | 1.9233 | 2.3914 | 2.5517 |
| (0.25, 0.5, −0.125) | 0.7729 | 0.8408 | 0.9677 | 2.1051 | 2.2716 | 2.5642 |
| (0, 0.125, −0.125) | 0.7706 | 0.8329 | 0.9676 | 1.8817 | 2.4491 | 2.5520 |
| (0.5, 0.25, −0.125) | 0.7759 | 0.8200 | 0.9672 | 2.0733 | 2.3062 | 2.5716 |
| (0.125, 0, 0.125) | 0.7756 | 0.8273 | 0.9664 | 1.8769 | 2.4540 | 2.5491 |
| (0.25, 0.125, 0.125) | 0.7865 | 0.8157 | 0.9660 | 1.9099 | 2.4056 | 2.5432 |
| (0.375, −0.375, −0.125) | 0.7785 | 0.8306 | 0.9659 | 2.1195 | 2.2520 | 2.5691 |
| (0.25, 0.5, 0.125) | 0.7700 | 0.8500 | 0.9656 | 2.1032 | 2.2696 | 2.5670 |
| (0.25, 0.125, −0.125) | 0.7858 | 0.8045 | 0.9652 | 1.9096 | 2.4064 | 2.5517 |
| (0, 0.125, 0.125) | 0.7675 | 0.8341 | 0.9648 | 1.8803 | 2.4460 | 2.5512 |
| (0.125, 0, −0.125) | 0.7713 | 0.8216 | 0.9648 | 1.8759 | 2.4537 | 2.5534 |
| (0.25, 0.375, −0.125) | 0.7805 | 0.8281 | 0.9647 | 1.9856 | 2.3097 | 2.5529 |
| (0.375, −0.375, 0.125) | 0.7730 | 0.8390 | 0.9646 | 2.1188 | 2.2506 | 2.5710 |
| (0.125, 0.25, 0.125) | 0.7740 | 0.8386 | 0.9645 | 1.9218 | 2.3871 | 2.5506 |
| (0.375, 0.25, 0.125) | 0.7908 | 0.8114 | 0.9638 | 1.9676 | 2.3284 | 2.5445 |
| (0.375, 0.25, −0.125) | 0.7888 | 0.8044 | 0.9635 | 1.9678 | 2.3289 | 2.5524 |
| (0.25, 0.25, −0.125) | 0.7860 | 0.8123 | 0.9630 | 1.9083 | 2.3606 | 2.5020 |
| (0.125, 0.125, −0.125) | 0.7776 | 0.8201 | 0.9626 | 1.8519 | 2.4326 | 2.5039 |
| (0.125, 0.125, 0.125) | 0.7788 | 0.8270 | 0.9618 | 1.8514 | 2.4294 | 2.5020 |
| (0.25, 0.375, 0.125) | 0.7808 | 0.8371 | 0.9618 | 1.9843 | 2.3064 | 2.5528 |
| (0.25, 0.25, 0.125) | 0.7874 | 0.8223 | 0.9617 | 1.9076 | 2.3577 | 2.4991 |
| (0.375, 0.5, −0.125) | 0.7829 | 0.8252 | 0.9610 | 2.0388 | 2.2438 | 2.5523 |
| (0, 0, 0.125) | 0.7732 | 0.8270 | 0.9609 | 1.8296 | 2.4573 | 2.5090 |
| (0.5, 0.375, 0.125) | 0.7847 | 0.8198 | 0.9608 | 2.0273 | 2.2555 | 2.5489 |
| (0.5, 0.375, −0.125) | 0.7818 | 0.8210 | 0.9602 | 2.0270 | 2.2552 | 2.5541 |
| (0.375, 0.375, −0.125) | 0.7848 | 0.8153 | 0.9601 | 1.9760 | 2.2766 | 2.5027 |
| (0.375, 0.5, 0.125) | 0.7823 | 0.8319 | 0.9592 | 2.0378 | 2.2423 | 2.5545 |
| (0.375, 0.375, 0.125) | 0.7873 | 0.8214 | 0.9588 | 1.9755 | 2.2749 | 2.5007 |
| (0.5, 0.5, 0.125) | 0.7827 | 0.8211 | 0.9575 | 2.0133 | 2.2318 | 2.5023 |
| (0, 0.5, 0.25) | 0.7301 | 0.8135 | 0.9094 | 2.3785 | 2.4459 | 2.5356 |
| (0.25, −0.25, 0.25) | 0.7262 | 0.8094 | 0.9066 | 2.3462 | 2.4860 | 2.5451 |
| (0.25, −0.25, −0.25) | 0.7312 | 0.7895 | 0.9066 | 2.3389 | 2.4936 | 2.5405 |
| (0.25, 0.5, −0.25) | 0.7546 | 0.7833 | 0.9036 | 2.2490 | 2.4046 | 2.6663 |
| (0.25, 0.5, 0.25) | 0.7479 | 0.8037 | 0.9006 | 2.2443 | 2.4005 | 2.6722 |
| (0.5, 0, 0.25) | 0.7290 | 0.7740 | 0.9003 | 2.3308 | 2.4998 | 2.5662 |
| (0, 0.25, −0.25) | 0.7399 | 0.7948 | 0.8999 | 2.1628 | 2.5326 | 2.6588 |
| (0.5, 0.25, 0.25) | 0.7526 | 0.7696 | 0.8997 | 2.2195 | 2.4436 | 2.6770 |
| (0.5, 0.25, −0.25) | 0.7478 | 0.7755 | 0.8975 | 2.2193 | 2.4404 | 2.6826 |
| (0.5, 0.5, 0.25) | 0.7422 | 0.7688 | 0.8956 | 2.1670 | 2.3638 | 2.5485 |
| (0, 0.25, 0.25) | 0.7326 | 0.7956 | 0.8955 | 2.1562 | 2.5265 | 2.6636 |
| (0.25, 0, 0.25) | 0.7429 | 0.7838 | 0.8914 | 2.1503 | 2.5528 | 2.6775 |
| (0.25, 0, −0.25) | 0.7374 | 0.7678 | 0.8898 | 2.1454 | 2.5527 | 2.6778 |
| (0.25, 0.25, 0.25) | 0.7414 | 0.7799 | 0.8884 | 2.0781 | 2.4764 | 2.5519 |
| (0.25, 0.25, −0.25) | 0.7441 | 0.7590 | 0.8882 | 2.0803 | 2.4849 | 2.5523 |
| (0, 0.125, −0.25) | 0.7443 | 0.7806 | 0.8815 | 2.0603 | 2.5502 | 2.6134 |
| (0, 0.125, 0.25) | 0.7315 | 0.7825 | 0.8789 | 2.0565 | 2.5460 | 2.6161 |
| (0.125, 0, 0.25) | 0.7467 | 0.7814 | 0.8775 | 2.0564 | 2.5488 | 2.6159 |
| (0.125, 0.125, 0.25) | 0.7337 | 0.7818 | 0.8759 | 2.0348 | 2.5129 | 2.5860 |
| (0.125, 0, −0.25) | 0.7332 | 0.7707 | 0.8757 | 2.0538 | 2.5522 | 2.6220 |
| (0.125, 0.125, −0.25) | 0.7346 | 0.7680 | 0.8756 | 2.0362 | 2.5204 | 2.5868 |
| (0, 0, 0.25) | 0.7304 | 0.7769 | 0.8676 | 2.0190 | 2.5202 | 2.6129 |
| (0, 0.5, 0.375) | 0.7123 | 0.7550 | 0.8286 | 2.5633 | 2.6418 | 2.6803 |
| (0.125, 0.5, −0.375) | 0.7193 | 0.7421 | 0.8280 | 2.5233 | 2.6176 | 2.7295 |
| (0.125, −0.375, −0.375) | 0.7124 | 0.7421 | 0.8268 | 2.5502 | 2.6618 | 2.6787 |
| (0.25, −0.375, −0.375) | 0.7151 | 0.7367 | 0.8261 | 2.5318 | 2.6098 | 2.7357 |
| (0.125, −0.375, 0.375) | 0.7108 | 0.7632 | 0.8251 | 2.5613 | 2.6451 | 2.6878 |
| (0.125, 0.5, 0.375) | 0.7118 | 0.7613 | 0.8248 | 2.5133 | 2.6092 | 2.7588 |
| (0, 0.375, −0.375) | 0.7159 | 0.7502 | 0.8243 | 2.4964 | 2.6551 | 2.7300 |
| (0.25, 0.5, −0.375) | 0.7128 | 0.7384 | 0.8230 | 2.4541 | 2.5848 | 2.7342 |

BoltzTraP2 returned 1.0061 eV for the valence band's top and 1.7582 eV for the conduction band's bottom. Their difference is a gap of 0.752 eV, against 0.734 eV in the run that relaxed the cell, which had rVV10 and other settings. A semilocal gap is too narrow, and a hybrid functional widens it by mixing in exact exchange. In separate runs in our DFT code, the dielectric-dependent hybrid of r²SCAN made this state's gap 0.944 eV wider than r²SCAN did, so for transport the two sides were moved that much further apart. That matters only for carriers that heat excites across it, and leaves the masses as they are.

A series can swing between its points, so 32 further k-points beside the edges were calculated and kept out of the fit:

| k | V1 calculated | V1 fitted | C1 calculated | C1 fitted |
| --- | --- | --- | --- | --- |
| (0.007, −0.018, −0.011) | 0.9996 | 0.9996 | 1.7609 | 1.7610 |
| (−0.039, −0.013, 0.028) | 0.9977 | 0.9977 | 1.7651 | 1.7652 |
| (−0.024, 0.048, −0.071) | 0.9884 | 0.9885 | 1.7988 | 1.7988 |
| (−0.102, 0.088, 0.057) | 0.9957 | 0.9957 | 1.8749 | 1.8758 |
| (0.007, 0.232, −0.011) | 1.0019 | 1.0019 | 1.9202 | 1.9204 |
| (−0.039, 0.237, 0.028) | 1.0017 | 1.0017 | 1.9682 | 1.9682 |
| (−0.024, 0.298, −0.071) | 0.9951 | 0.9949 | 2.0413 | 2.0400 |
| (−0.102, 0.338, 0.057) | 0.9974 | 0.9973 | 2.1378 | 2.1402 |
| (0.007, 0.482, −0.011) | 1.0024 | 1.0024 | 2.1806 | 2.1814 |
| (−0.039, 0.487, 0.028) | 1.0009 | 1.0009 | 2.1870 | 2.1852 |
| (−0.024, −0.452, −0.071) | 0.9934 | 0.9934 | 2.1682 | 2.1719 |
| (−0.102, −0.412, 0.057) | 0.9939 | 0.9939 | 2.0668 | 2.0677 |
| (0.257, −0.018, −0.011) | 1.0046 | 1.0046 | 1.9543 | 1.9543 |
| (0.211, −0.013, 0.028) | 1.0023 | 1.0023 | 1.9036 | 1.9034 |
| (0.226, 0.048, −0.071) | 0.9903 | 0.9903 | 1.8871 | 1.8870 |
| (0.148, 0.088, 0.057) | 0.9909 | 0.9909 | 1.8035 | 1.8034 |
| (0.257, 0.232, −0.011) | 0.9917 | 0.9917 | 1.8428 | 1.8429 |
| (0.211, 0.237, 0.028) | 0.9909 | 0.9909 | 1.8376 | 1.8376 |
| (0.226, 0.298, −0.071) | 0.9827 | 0.9827 | 1.8910 | 1.8930 |
| (0.148, 0.338, 0.057) | 0.9886 | 0.9887 | 1.9510 | 1.9508 |
| (0.257, −0.268, −0.011) | 1.0009 | 1.0010 | 2.1581 | 2.1592 |
| (0.211, −0.263, 0.028) | 1.0016 | 1.0016 | 2.1373 | 2.1381 |
| (0.226, −0.202, −0.071) | 0.9956 | 0.9955 | 2.1121 | 2.1124 |
| (0.148, −0.162, 0.057) | 0.9997 | 0.9996 | 1.9966 | 1.9967 |
| (−0.493, −0.018, −0.011) | 1.0057 | 1.0057 | 2.1288 | 2.1288 |
| (0.461, −0.013, 0.028) | 1.0045 | 1.0045 | 2.1290 | 2.1292 |
| (0.476, 0.048, −0.071) | 0.9958 | 0.9958 | 2.1283 | 2.1295 |
| (0.398, 0.088, 0.057) | 0.9966 | 0.9966 | 2.0285 | 2.0294 |
| (−0.493, 0.482, −0.011) | 0.9806 | 0.9806 | 1.9592 | 1.9592 |
| (0.461, 0.487, 0.028) | 0.9796 | 0.9796 | 1.9605 | 1.9607 |
| (0.476, −0.452, −0.071) | 0.9742 | 0.9742 | 1.9853 | 1.9866 |
| (0.398, −0.412, 0.057) | 0.9806 | 0.9806 | 2.0387 | 2.0361 |

Over all the bands, weighted by how near each level is to its edge, the root mean square miss is 0.4 meV. The series doesn't overshoot the calculated edges.

### Valleys and band edges

A valley is a minimum of a band's distance from the gap. Minima with a barrier of under 15 meV between them count as one valley, which is placed at a point of symmetry if it holds one, and its depth is that of its lowest point. These lie within 0.3 eV of their edge. Copies are those that symmetry makes, less any that are joined in that way, and more copies or bands hold more carriers at the same energy.

| Carriers | k | Depth (eV) | Copies | Bands |
| --- | --- | --- | --- | --- |
| holes | (0.5, 0, 0) | 0.000 | 1 | 1 |
| holes | (0, 0.5, 0) | 0.124 | 1 | 1 |
| holes | (0.5, 0.5, 0) | 0.197 | 1 | 1 |
| holes | (0, 0, 0) | 0.266 | 1 | 1 |
| electrons | (0, 0, 0) | 0.000 | 1 | 1 |

The highest valence band is 0.27 eV wide among the calculated points, and the lowest conduction band 0.96 eV.

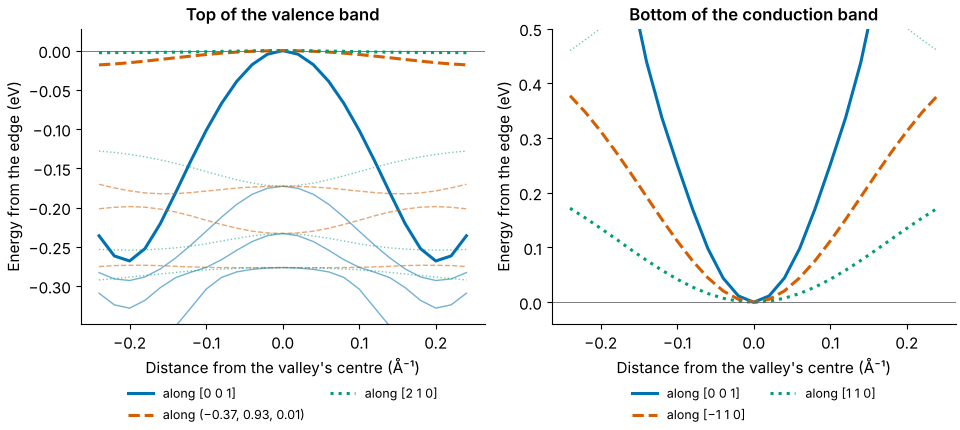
The interpolated bands of LiLaYGe3Se9Cl (S14) near each edge, in r²SCAN, along the three principal axes of that side's conductivity. Thick lines are the band at the edge, and thin ones any of the next three that come into view. The two panels have their own scales.

The band at the holes' edge, in eV from that edge, through k = (0.5, 0, 0):

| Distance (Å⁻¹) | Along [0 0 1] | Along (−0.37, 0.93, 0.01) | Along [2 1 0] |
| --- | --- | --- | --- |
| −0.24 | −0.2360 | −0.0183 | −0.0028 |
| −0.22 | −0.2617 | −0.0171 | −0.0026 |
| −0.20 | −0.2681 | −0.0155 | −0.0025 |
| −0.18 | −0.2524 | −0.0135 | −0.0024 |
| −0.16 | −0.2207 | −0.0114 | −0.0023 |
| −0.14 | −0.1812 | −0.0092 | −0.0021 |
| −0.12 | −0.1405 | −0.0071 | −0.0018 |
| −0.10 | −0.1018 | −0.0051 | −0.0015 |
| −0.08 | −0.0675 | −0.0034 | −0.0010 |
| −0.06 | −0.0392 | −0.0020 | −0.0007 |
| −0.04 | −0.0180 | −0.0010 | −0.0004 |
| −0.02 | −0.0047 | −0.0004 | −0.0002 |
| 0.00 | −0.0001 | −0.0001 | −0.0001 |
| 0.02 | −0.0047 | −0.0004 | −0.0002 |
| 0.04 | −0.0180 | −0.0010 | −0.0004 |
| 0.06 | −0.0392 | −0.0020 | −0.0007 |
| 0.08 | −0.0675 | −0.0034 | −0.0010 |
| 0.10 | −0.1018 | −0.0051 | −0.0015 |
| 0.12 | −0.1405 | −0.0071 | −0.0018 |
| 0.14 | −0.1812 | −0.0092 | −0.0021 |
| 0.16 | −0.2207 | −0.0114 | −0.0023 |
| 0.18 | −0.2524 | −0.0135 | −0.0024 |
| 0.20 | −0.2681 | −0.0155 | −0.0025 |
| 0.22 | −0.2617 | −0.0171 | −0.0026 |
| 0.24 | −0.2360 | −0.0183 | −0.0028 |

Its rise is its mean move away from the gap at ±0.04 Å⁻¹, and a parabola has m/mₑ = 3.81 eV Å² × k² over that rise. These masses are the fitted series' at this one point, and the next section's average over all the warm carriers. A rise that is smaller than the fit's miss of 0.4 meV gives only a rough one.

| Along | Rise (meV) | Mass (mₑ) |
| --- | --- | --- |
| [0 0 1] | 17.90 | 0.34 |
| (−0.37, 0.93, 0.01) | 0.90 | 6.8 |
| [2 1 0] | 0.30 | 20 |

The band at the electrons' edge, in eV from that edge, through k = (0, 0, 0):

| Distance (Å⁻¹) | Along [0 0 1] | Along [−1 1 0] | Along [1 1 0] |
| --- | --- | --- | --- |
| −0.24 | 0.6403 | 0.3774 | 0.1718 |
| −0.22 | 0.7581 | 0.3472 | 0.1540 |
| −0.20 | 0.7881 | 0.3125 | 0.1351 |
| −0.18 | 0.7086 | 0.2746 | 0.1156 |
| −0.16 | 0.5705 | 0.2343 | 0.0957 |
| −0.14 | 0.4391 | 0.1927 | 0.0765 |
| −0.12 | 0.3372 | 0.1513 | 0.0585 |
| −0.10 | 0.2516 | 0.1119 | 0.0420 |
| −0.08 | 0.1704 | 0.0757 | 0.0276 |
| −0.06 | 0.0982 | 0.0447 | 0.0159 |
| −0.04 | 0.0441 | 0.0206 | 0.0072 |
| −0.02 | 0.0114 | 0.0053 | 0.0018 |
| 0.00 | 0.0000 | 0.0000 | 0.0000 |
| 0.02 | 0.0114 | 0.0053 | 0.0018 |
| 0.04 | 0.0441 | 0.0206 | 0.0072 |
| 0.06 | 0.0982 | 0.0447 | 0.0159 |
| 0.08 | 0.1704 | 0.0757 | 0.0276 |
| 0.10 | 0.2516 | 0.1119 | 0.0420 |
| 0.12 | 0.3372 | 0.1513 | 0.0585 |
| 0.14 | 0.4391 | 0.1927 | 0.0765 |
| 0.16 | 0.5705 | 0.2343 | 0.0957 |
| 0.18 | 0.7086 | 0.2746 | 0.1156 |
| 0.20 | 0.7881 | 0.3125 | 0.1351 |
| 0.22 | 0.7581 | 0.3472 | 0.1540 |
| 0.24 | 0.6403 | 0.3774 | 0.1718 |

Its rises and masses are found in the same way.

| Along | Rise (meV) | Mass (mₑ) |
| --- | --- | --- |
| [0 0 1] | 44.10 | 0.14 |
| [−1 1 0] | 20.60 | 0.30 |
| [1 1 0] | 7.20 | 0.85 |

### Effective masses

The mass that counts for conduction averages over every valley and band that the carriers occupy. With one time τ between collisions, σ = ne²τ/m, so the calculated σ/τ and n give the tensor 1/m without any knowledge of τ.

For holes at 300 K, BoltzTraP2 returned these densities and conductivities, with σ/τ in 10¹⁶ S/(m s):

| Fermi level into the band (eV) | Holes per cm³ | xx | xy | xz | yy | yz | zz |
| --- | --- | --- | --- | --- | --- | --- | --- |
| −0.250 | 1.00×10¹⁶ | 0.0003 | −0.0001 | 0.0009 | 0.0006 | −0.0003 | 0.0751 |
| −0.230 | 2.18×10¹⁶ | 0.0007 | −0.0003 | 0.0020 | 0.0013 | −0.0007 | 0.1629 |
| −0.210 | 4.72×10¹⁶ | 0.0016 | −0.0007 | 0.0043 | 0.0029 | −0.0015 | 0.3530 |
| −0.190 | 1.02×10¹⁷ | 0.0035 | −0.0014 | 0.0094 | 0.0063 | −0.0032 | 0.7651 |
| −0.170 | 2.22×10¹⁷ | 0.0075 | −0.0031 | 0.0203 | 0.0136 | −0.0070 | 1.6578 |
| −0.150 | 4.80×10¹⁷ | 0.0163 | −0.0066 | 0.0439 | 0.0293 | −0.0152 | 3.5902 |
| −0.130 | 1.04×10¹⁸ | 0.0352 | −0.0143 | 0.0950 | 0.0634 | −0.0329 | 7.7665 |
| −0.110 | 2.24×10¹⁸ | 0.0758 | −0.0309 | 0.2050 | 0.1365 | −0.0709 | 16.7617 |
| −0.090 | 4.82×10¹⁸ | 0.1619 | −0.0662 | 0.4399 | 0.2914 | −0.1522 | 35.9954 |
| −0.070 | 1.02×10¹⁹ | 0.3401 | −0.1401 | 0.9333 | 0.6116 | −0.3228 | 76.4906 |
| −0.050 | 2.14×10¹⁹ | 0.6905 | −0.2886 | 1.9350 | 1.2406 | −0.6691 | 159.0940 |
| −0.030 | 4.29×10¹⁹ | 1.3147 | −0.5653 | 3.8384 | 2.3590 | −1.3270 | 317.5650 |
| −0.010 | 8.05×10¹⁹ | 2.2489 | −1.0167 | 7.0612 | 4.0327 | −2.4409 | 590.6620 |

Between those rows, the 1.0×10¹⁷ holes per cm³ of a net doping of 10¹⁷ have this σ/τ, in the same unit:

```
    0.0034    -0.0014     0.0092
   -0.0014     0.0061    -0.0032
    0.0092    -0.0032     0.7480
```

Dividing by ne²/mₑ = 0.2818, also in that unit, gives 1/m in 1/mₑ:

```
    0.012    -0.005     0.032
   -0.005     0.022    -0.011
    0.032    -0.011     2.655
```

Its principal masses are 0.38 along [0 0 1], over 30 along (−0.37, 0.93, 0.01) and over 30 along [2 1 0]. The conductivity mass of grains side by side is their harmonic mean, 1.12 mₑ. The Fermi level lies 0.191 eV from the edge, inside the gap, where one parabolic band of free electrons would hold 1.58×10¹⁶ per cm³. The density-of-states mass is therefore (1.00×10¹⁷/1.58×10¹⁶)^(2/3) = 3.43 mₑ.

With four different tenths of the k-points left out of the fit, though never the two at the edges, the conductivity mass is 1.114, 1.114, 1.115 and 1.114. Its largest change, 0.0022 mₑ, is taken as the error from the sampling.

For electrons at 300 K, BoltzTraP2 returned these densities and conductivities, with σ/τ in 10¹⁶ S/(m s):

| Fermi level into the band (eV) | Electrons per cm³ | xx | xy | xz | yy | yz | zz |
| --- | --- | --- | --- | --- | --- | --- | --- |
| −0.156 | 1.21×10¹⁶ | 0.0466 | −0.0270 | 0.0030 | 0.0866 | −0.0018 | 0.2341 |
| −0.136 | 2.62×10¹⁶ | 0.1009 | −0.0586 | 0.0064 | 0.1875 | −0.0038 | 0.5070 |
| −0.116 | 5.68×10¹⁶ | 0.2182 | −0.1267 | 0.0138 | 0.4055 | −0.0083 | 1.0968 |
| −0.096 | 1.23×10¹⁷ | 0.4706 | −0.2734 | 0.0299 | 0.8748 | −0.0179 | 2.3669 |
| −0.076 | 2.63×10¹⁷ | 1.0099 | −0.5868 | 0.0641 | 1.8773 | −0.0386 | 5.0819 |
| −0.056 | 5.60×10¹⁷ | 2.1431 | −1.2459 | 0.1365 | 3.9846 | −0.0823 | 10.7971 |
| −0.036 | 1.17×10¹⁸ | 4.4490 | −2.5895 | 0.2848 | 8.2754 | −0.1727 | 22.4691 |
| −0.016 | 2.34×10¹⁸ | 8.8763 | −5.1786 | 0.5741 | 16.5245 | −0.3513 | 45.0374 |
| +0.004 | 4.46×10¹⁸ | 16.6378 | −9.7487 | 1.0955 | 31.0229 | −0.6810 | 85.1073 |
| +0.024 | 7.86×10¹⁸ | 28.7496 | −16.9662 | 1.9462 | 53.7493 | −1.2355 | 148.9280 |
| +0.044 | 1.28×10¹⁹ | 45.5234 | −27.1580 | 3.1974 | 85.4551 | −2.0728 | 239.9840 |
| +0.064 | 1.95×10¹⁹ | 66.5275 | −40.2978 | 4.8612 | 125.6000 | −3.1972 | 358.6350 |
| +0.084 | 2.78×10¹⁹ | 90.9344 | −56.2130 | 6.8547 | 172.9700 | −4.5199 | 503.6480 |
| +0.104 | 3.79×10¹⁹ | 117.8450 | −74.7813 | 8.9988 | 226.2370 | −5.8266 | 673.7870 |
| +0.124 | 4.99×10¹⁹ | 146.4130 | −96.0190 | 11.0500 | 284.1920 | −6.7899 | 868.4590 |
| +0.144 | 6.38×10¹⁹ | 175.8240 | −120.1030 | 12.7646 | 345.7700 | −7.0792 | 1088.4000 |

Between those rows, the 1.0×10¹⁷ electrons per cm³ of a net doping of 10¹⁷ have this σ/τ, in the same unit:

```
    0.3842    -0.2232     0.0244
   -0.2232     0.7141    -0.0146
    0.0244    -0.0146     1.9321
```

Dividing by ne²/mₑ = 0.2818, also in that unit, gives 1/m in 1/mₑ:

```
    1.363    -0.792     0.086
   -0.792     2.534    -0.052
    0.086    -0.052     6.856
```

Its principal masses are 0.15 along [0 0 1], 0.34 along [−1 1 0] and 1.0 along [1 1 0]. The conductivity mass of grains side by side is their harmonic mean, 0.279 mₑ. The Fermi level lies 0.101 eV from the edge, inside the gap, where one parabolic band of free electrons would hold 4.94×10¹⁷ per cm³. The density-of-states mass is therefore (1.00×10¹⁷/4.94×10¹⁷)^(2/3) = 0.345 mₑ.

With four different tenths of the k-points left out of the fit, though never the two at the edges, the conductivity mass is 0.2776, 0.2791, 0.2808 and 0.2786. Its largest change, 0.0019 mₑ, is taken as the error from the sampling. BoltzTraP2's four fits and sums, for both carriers, took 33 s on 4 CPUs (Intel Xeon @ 2.80GHz).

Hotter carriers reach further from the edge, where a band is no longer a parabola and other valleys begin:

| Carriers | T (K) | Lightest | Middle | Heaviest | Conductivity mass | Density-of-states mass |
| --- | --- | --- | --- | --- | --- | --- |
| holes | 300 | 0.377 | over 30 | over 30 | 1.12 | 3.43 |
| holes | 600 | 0.460 | over 30 | over 30 | 1.36 | 2.60 |
| holes | 900 | 0.619 | over 30 | over 30 | 1.82 | 2.39 |
| electrons | 300 | 0.146 | 0.341 | 1.04 | 0.279 | 0.345 |
| electrons | 600 | 0.158 | 0.407 | 1.37 | 0.316 | 0.377 |
| electrons | 900 | 0.169 | 0.494 | 1.85 | 0.354 | 0.408 |

### The undoped crystal

A band holds carriers as N = 2(m kT/2πħ²)^(3/2) levels at its edge would, with m the density-of-states mass above. Heat then excites nᵢ = √(N_c N_v) exp(−E_g/2kT) of each kind. The gap is 0.752 + 0.944 = 1.696 eV, with the correction from the dielectric-dependent hybrid of r²SCAN, and is kept at its value for atoms at rest. Hybrids differ in how much exact exchange they mix in, and so in the gap. In the calculation of this polymorph's optics, HSE06 widens it by 1.247 − 0.739 = 0.508 eV. That would multiply nᵢ at 300 K by exp((0.944 − 0.508) eV/2kT), which is about 4600, and shows how uncertain nᵢ is.

| T (K) | N_c (per cm³) | N_v (per cm³) | E_g/2kT | nᵢ (per cm³) | Fermi level above the valence top (eV) |
| --- | --- | --- | --- | --- | --- |
| 300 | 5.08×10¹⁸ | 1.59×10²⁰ | 32.80 | 1.61×10⁵ | 0.893 |
| 600 | 1.64×10¹⁹ | 2.98×10²⁰ | 16.40 | 5.27×10¹² | 0.923 |
| 900 | 3.40×10¹⁹ | 4.82×10²⁰ | 10.93 | 2.28×10¹⁵ | 0.951 |

### The Hall effect

With one kind of carrier alone, a Hall measurement gives n/r in place of the carriers' density n. With one time between collisions, the factor r is 1 for a single parabolic band, and departs from it where bands are warped or where light and heavy carriers conduct together. The sums were taken on a mesh of 45×45×33. For each carrier, S is the sum of v²(−∂f/∂E) along an axis, in 1/mₑ, and A is that of the slopes times the band's curvature in the plane of two axes, in 1/mₑ². For a field along axis 3, r₃ = A₁₂/(S₁S₂), and likewise for the others. None is given where the carriers would have to move along an axis with a mass over 3, since they would hop. A time that changes with energy would raise r. The fit and these sums took 9 s on 16 CPUs (Intel Xeon).

For electrons, axes 1, 2 and 3 lie along [0 0 1], [−1 1 0] and [1 1 0].

| T (K) | Per cm³ | S₁ | S₂ | S₃ | A₂₃ | A₁₃ | A₁₂ | r₁ | r₂ | r₃ |
| --- | --- | --- | --- | --- | --- | --- | --- | --- | --- | --- |
| 300 | 10¹⁷ | 6.859 | 2.931 | 0.9635 | 2.865 | 6.656 | 20.21 | 1.01 | 1.01 | 1.01 |
| 300 | 10¹⁹ | 6.687 | 2.781 | 0.8963 | 2.532 | 6.042 | 18.69 | 1.02 | 1.01 | 1.01 |
| 300 | 10²⁰ | 5.812 | 2.053 | 0.4985 | 1.042 | 2.922 | 11.93 | 1.02 | 1.01 | 1.00 |
| 600 | 10¹⁷ | 6.320 | 2.457 | 0.7292 | 1.917 | 4.752 | 15.79 | 1.07 | 1.03 | 1.02 |
| 600 | 10¹⁹ | 6.224 | 2.373 | 0.6872 | 1.751 | 4.415 | 15.02 | 1.07 | 1.03 | 1.02 |
| 600 | 10²⁰ | 5.674 | 1.847 | 0.4169 | 0.8306 | 2.440 | 10.59 | 1.08 | 1.03 | 1.01 |
| 900 | 10¹⁷ | 5.906 | 2.026 | 0.5413 | 1.272 | 3.384 | 12.37 | 1.16 | 1.06 | 1.03 |
| 900 | 10¹⁹ | 5.851 | 1.971 | 0.5162 | 1.183 | 3.198 | 11.92 | 1.16 | 1.06 | 1.03 |
| 900 | 10²⁰ | 5.493 | 1.577 | 0.3503 | 0.6419 | 2.033 | 8.921 | 1.16 | 1.06 | 1.03 |

### Limits

A mass's error bar is its largest change when a tenth of the k-points is left out of the fit. That covers the sampling alone, and not the functional or the model. Along (−0.37, 0.93, 0.01) and [2 1 0] the holes' mass is over 3, so their motion that way would be by hopping, and band transport's values along it aren't to be believed. Spin–orbit coupling is left out of S14, though heavy elements make up much of a band edge in the run that relaxed the cell, so that side's mass is uncertain. No Boltzmann mobility is given. It would need the static permittivity and the elastic constants of this cell from DFT. Whether the crystal can be doped is a question for its defects.

## Thermoelectric transport in LiLaYGe3Se9Cl (S14)

The bands are VASP's, in r²SCAN, with a Hubbard U where the polymorph has one.

The values are those of state S14, which stands for the polymorph. The bands, and any rates of scattering, are those of the calculation of the carriers.

### From the bands alone

The Seebeck coefficient S is the mean entropy that a carrier takes with it, over its charge. It depends on how the time between collisions changes with energy, and not on its size, so with few carriers, all of one kind, the bands nearly settle it. Rigid bands are filled to each doping. Two simple models show how much it hangs on the scattering: one time for all carriers, and a rate in proportion to the density of states, as sound waves give. σ/τ is the conductivity for each second of that one time. A mean S is tr(σS)/tr σ, in which each direction counts by its conductivity, so off-diagonal terms can put it outside the three entries shown. The second model's rate can turn the sign of S, which is that model's doing and no prediction. Where heat excites about as many carriers as the doping gives, electrons and holes cancel in S, which then hangs on the gap and on the ratio of their times.

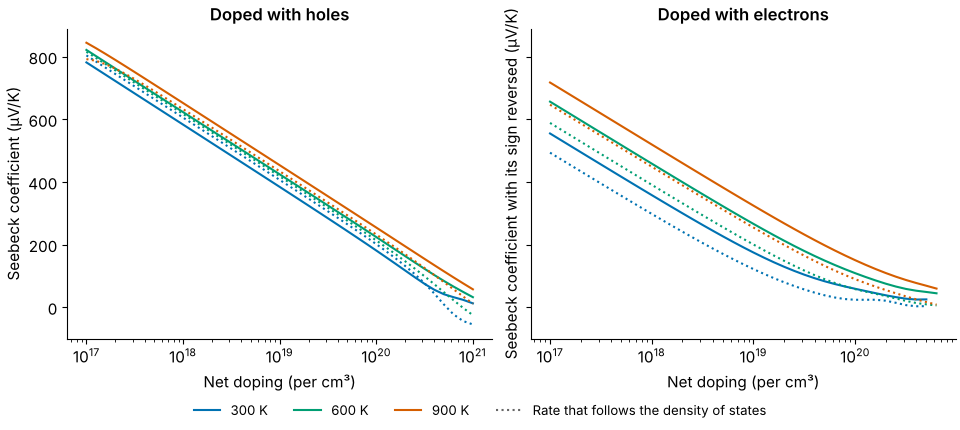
The Seebeck coefficient of LiLaYGe3Se9Cl (S14) from its bands alone, for grains side by side. Solid lines give every carrier the same time between collisions, and dotted ones a rate of scattering in proportion to the density of states.

With holes, BoltzTraP2's sums give the following, with S in μV/K:

| T (K) | Net doping per cm³ | Fermi level into the band (eV) | S xx | S yy | S zz | Mean S | Mean S in the second model | σ/τ (S/(m s)) |
| --- | --- | --- | --- | --- | --- | --- | --- | --- |
| 300 | 10¹⁷ | −0.191 | +738 | +733 | +783 | +782 | +804 | 2.53×10¹⁵ |
| 300 | 3×10¹⁷ | −0.162 | +643 | +639 | +688 | +687 | +709 | 7.58×10¹⁵ |
| 300 | 10¹⁸ | −0.131 | +539 | +535 | +584 | +583 | +606 | 2.52×10¹⁶ |
| 300 | 3×10¹⁸ | −0.102 | +445 | +440 | +489 | +488 | +511 | 7.57×10¹⁶ |
| 300 | 10¹⁹ | −0.071 | +341 | +337 | +385 | +384 | +407 | 2.52×10¹⁷ |
| 300 | 3×10¹⁹ | −0.040 | +247 | +242 | +289 | +289 | +311 | 7.52×10¹⁷ |
| 300 | 10²⁰ | −0.002 | +153 | +145 | +182 | +181 | +201 | 2.46×10¹⁸ |
| 300 | 3×10²⁰ | +0.052 | +167 | +122 | +80 | +79 | +83 | 6.81×10¹⁸ |
| 300 | 10²¹ | +0.174 | +66 | +84 | +10 | +12 | −55 | 1.34×10¹⁹ |
| 600 | 10¹⁷ | −0.414 | +898 | +878 | +821 | +822 | +816 | 2.07×10¹⁵ |
| 600 | 3×10¹⁷ | −0.357 | +803 | +783 | +727 | +727 | +721 | 6.21×10¹⁵ |
| 600 | 10¹⁸ | −0.295 | +699 | +679 | +623 | +623 | +617 | 2.07×10¹⁶ |
| 600 | 3×10¹⁸ | −0.238 | +605 | +585 | +528 | +528 | +522 | 6.20×10¹⁶ |
| 600 | 10¹⁹ | −0.175 | +502 | +482 | +424 | +424 | +418 | 2.06×10¹⁷ |
| 600 | 3×10¹⁹ | −0.116 | +410 | +391 | +329 | +329 | +322 | 6.13×10¹⁷ |
| 600 | 10²⁰ | −0.047 | +316 | +297 | +224 | +224 | +213 | 1.98×10¹⁸ |
| 600 | 3×10²⁰ | +0.030 | +236 | +227 | +126 | +127 | +104 | 5.35×10¹⁸ |
| 600 | 10²¹ | +0.151 | +120 | +142 | +29 | +32 | −25 | 1.09×10¹⁹ |
| 900 | 10¹⁷ | −0.658 | +882 | +859 | +844 | +845 | +792 | 1.55×10¹⁵ |
| 900 | 3×10¹⁷ | −0.572 | +853 | +850 | +754 | +755 | +732 | 4.64×10¹⁵ |
| 900 | 10¹⁸ | −0.479 | +757 | +757 | +650 | +652 | +633 | 1.55×10¹⁶ |
| 900 | 3×10¹⁸ | −0.394 | +663 | +663 | +556 | +557 | +538 | 4.63×10¹⁶ |
| 900 | 10¹⁹ | −0.300 | +559 | +560 | +452 | +454 | +434 | 1.54×10¹⁷ |
| 900 | 3×10¹⁹ | −0.213 | +465 | +466 | +357 | +359 | +339 | 4.57×10¹⁷ |
| 900 | 10²⁰ | −0.114 | +363 | +366 | +252 | +254 | +232 | 1.47×10¹⁸ |
| 900 | 3×10²⁰ | −0.015 | +270 | +278 | +156 | +159 | +130 | 3.96×10¹⁸ |
| 900 | 10²¹ | +0.123 | +166 | +182 | +52 | +57 | +11 | 8.74×10¹⁸ |

With four different tenths of the k-points left out of the fit, the mean S at 300 K and 10¹⁹ holes per cm³ is +384.4, +384.5, +384.4 and +384.5.

With electrons, BoltzTraP2's sums give the following, with S in μV/K:

| T (K) | Net doping per cm³ | Fermi level into the band (eV) | S xx | S yy | S zz | Mean S | Mean S in the second model | σ/τ (S/(m s)) |
| --- | --- | --- | --- | --- | --- | --- | --- | --- |
| 300 | 10¹⁷ | −0.101 | −546 | −549 | −558 | −555 | −494 | 1.01×10¹⁶ |
| 300 | 3×10¹⁷ | −0.073 | −452 | −455 | −464 | −461 | −400 | 3.03×10¹⁶ |
| 300 | 10¹⁸ | −0.040 | −349 | −352 | −361 | −358 | −298 | 1.01×10¹⁷ |
| 300 | 3×10¹⁸ | −0.009 | −258 | −261 | −270 | −267 | −209 | 3.00×10¹⁷ |
| 300 | 10¹⁹ | +0.033 | −165 | −168 | −178 | −175 | −122 | 9.74×10¹⁷ |
| 300 | 3×10¹⁹ | +0.089 | −93 | −98 | −111 | −107 | −59 | 2.74×10¹⁸ |
| 300 | 10²⁰ | +0.186 | −32 | −43 | −64 | −59 | −24 | 7.86×10¹⁸ |
| 300 | 3×10²⁰ | +0.341 | +1 | −10 | −35 | −28 | −8 | 1.89×10¹⁹ |
| 600 | 10¹⁷ | −0.264 | −631 | −640 | −664 | −656 | −588 | 8.93×10¹⁵ |
| 600 | 3×10¹⁷ | −0.207 | −536 | −545 | −570 | −562 | −494 | 2.68×10¹⁶ |
| 600 | 10¹⁸ | −0.144 | −433 | −442 | −467 | −459 | −391 | 8.91×10¹⁶ |
| 600 | 3×10¹⁸ | −0.085 | −339 | −348 | −373 | −365 | −298 | 2.66×10¹⁷ |
| 600 | 10¹⁹ | −0.016 | −239 | −248 | −274 | −266 | −200 | 8.72×10¹⁷ |
| 600 | 3×10¹⁹ | +0.058 | −152 | −163 | −192 | −183 | −121 | 2.51×10¹⁸ |
| 600 | 10²⁰ | +0.169 | −67 | −81 | −119 | −109 | −58 | 7.46×10¹⁸ |
| 600 | 3×10²⁰ | +0.331 | −22 | −27 | −71 | −60 | −22 | 1.84×10¹⁹ |
| 900 | 10¹⁷ | −0.452 | −678 | −689 | −730 | −718 | −647 | 7.96×10¹⁵ |
| 900 | 3×10¹⁷ | −0.367 | −583 | −594 | −635 | −623 | −552 | 2.39×10¹⁶ |
| 900 | 10¹⁸ | −0.273 | −479 | −490 | −532 | −520 | −449 | 7.95×10¹⁶ |
| 900 | 3×10¹⁸ | −0.186 | −385 | −396 | −438 | −426 | −355 | 2.38×10¹⁷ |
| 900 | 10¹⁹ | −0.088 | −283 | −294 | −337 | −324 | −255 | 7.83×10¹⁷ |
| 900 | 3×10¹⁹ | +0.009 | −192 | −204 | −249 | −236 | −168 | 2.28×10¹⁸ |
| 900 | 10²⁰ | +0.141 | −101 | −113 | −163 | −150 | −90 | 6.97×10¹⁸ |
| 900 | 3×10²⁰ | +0.314 | −47 | −48 | −101 | −89 | −37 | 1.77×10¹⁹ |

With four different tenths of the k-points left out of the fit, the mean S at 300 K and 10¹⁹ electrons per cm³ is −174.6, −174.7, −174.7 and −174.5.

### Limits

The error bar on a Seebeck coefficient from the bands alone is its largest change when a tenth of the k-points is left out of the fit. That covers the sampling alone, and not the functional or the model. Along (−0.37, 0.93, 0.01) and [2 1 0] the holes' mass is over 3, so their motion that way would be by hopping, and band transport's values along it aren't to be believed. Spin–orbit coupling is left out of S14, though heavy elements make up much of a band edge in the run that relaxed the cell, so that side's mass is uncertain. No power factor is given. It would need the static permittivity and the elastic constants of this cell from DFT. The bands are taken as rigid, and as they are at 0 K. Whether the crystal can be doped so far, or survives these temperatures, isn't decided here.
